# Simulated properties of ZnFeNiI6, polymorph S196

The nominal charges in ZnFeNiI6 are Zn +2, Fe +2, Ni +2 and I -1. A structure search gave the polymorphs and their orderings their names. “The learned potential” is the interatomic potential of that search. Our DFT code, like VASP, is a plane-wave DFT code. r²SCAN+EpsX is a hybrid whose share of exact exchange is set by the crystal's calculated ε∞. These logs supplement a report on the compound, whose other calculations supply the inputs that aren't derived here.

S196, an ordered state, as relaxed in r²SCAN+rVV10 with no U, in fractional coordinates:
P1; a 4.026, b 7.049, c 20.874, α 80.9, β 84.5, γ 90.0
Zn 0.085 0.414 0.524
Zn 0.129 0.844 0.437
Fe 0.429 0.121 0.822
Fe 0.929 0.620 0.822
Ni 0.771 0.473 0.146
Ni 0.271 0.972 0.146
I 0.972 0.324 0.743
I 0.394 0.417 0.901
I 0.560 0.212 0.574
I 0.807 0.172 0.073
I 0.307 0.673 0.073
I 0.235 0.272 0.219
I 0.887 0.918 0.900
I 0.654 0.046 0.387
I 0.149 0.512 0.397
I 0.064 0.746 0.564
I 0.734 0.770 0.220
I 0.465 0.822 0.744
Zn has 4 I at 2.59–2.61 Å; Fe has 6 I at 2.82–2.86 Å; Ni has 6 I at 2.77–2.79 Å.
By those neighbours, the Zn polyhedra share corners and edges with one another and form chains; the Fe polyhedra share edges with one another and form sheets; the Ni polyhedra share edges with one another and form sheets. All the bonds between cations and anions together form chains and sheets.

A calculation below may use another cell or other axes, or relax the structure again.

## Magnetism of ZnFeNiI6, polymorph S196

These runs look for the magnetic ground state. They fix a Hubbard U, try several fillings of the open shells, and go on to compare spin orders where there are any to compare.

Starting structure, polymorph S196, as r²SCAN+rVV10 relaxed it
atoms  volume (Å³ an atom)
18     32.342

Our DFT code, linear response in r²SCAN+U, polymorph S196, in a first state, with U in = Fe 4.0 eV, Ni 4.0 eV, cell repeated 2×1×1
Crystal: 36 atoms, lattice volume = 1164.323 Å³
Fe (atom 0 and its equivalents): n₀ = 6.2779, χ₀ = -0.1042 eV⁻¹, χ = -0.0775 eV⁻¹, U = 3.309 eV
Fe (atom 1 and its equivalents): n₀ = 6.2794, χ₀ = -0.1045 eV⁻¹, χ = -0.0776 eV⁻¹, U = 3.311 eV
Ni (atom 2 and its equivalents): n₀ = 8.4046, χ₀ = -0.1822 eV⁻¹, χ = -0.1063 eV⁻¹, U = 3.914 eV
Ni (atom 3 and its equivalents): n₀ = 8.4016, χ₀ = -0.1808 eV⁻¹, χ = -0.1060 eV⁻¹, U = 3.905 eV

Our DFT code, linear response in r²SCAN+U, polymorph S196, in the lowest state of the search below, with U in = Fe 3.31 eV, Ni 3.91 eV, cell repeated 2×1×1
Crystal: 36 atoms, lattice volume = 1164.323 Å³
Fe (atom 0 and its equivalents): n₀ = 6.3029, χ₀ = -0.1159 eV⁻¹, χ = -0.0825 eV⁻¹, U = 3.497 eV
Fe (atom 1 and its equivalents): n₀ = 6.3040, χ₀ = -0.1162 eV⁻¹, χ = -0.0826 eV⁻¹, U = 3.501 eV
Ni (atom 2 and its equivalents): n₀ = 8.4085, χ₀ = -0.1840 eV⁻¹, χ = -0.1057 eV⁻¹, U = 4.021 eV
Ni (atom 3 and its equivalents): n₀ = 8.4055, χ₀ = -0.1826 eV⁻¹, χ = -0.1054 eV⁻¹, U = 4.012 eV



Occupation-matrix control in r²SCAN+U, polymorph S196, Fe with 6 electrons: 9 of 9 starts converged (the shell has 5 high-spin fillings), and the lowest 9 are listed
start                         above lowest (eV an ion)  gap (eV)  moments (μB)
↑ z2 xz yz x2-y2 xy, ↓ xz     0.0000                    1.86      Fe +3.66,+3.66 Ni +1.59,+1.59 I |m| 0.00 to 0.14
↑ z2 xz yz x2-y2 xy, ↓ xy     0.0008                    1.86      Fe +3.66,+3.66 Ni +1.59,+1.59 I |m| 0.00 to 0.14
↑ z2 xz yz x2-y2 xy, ↓ yz     0.0058                    1.86      Fe +3.66,+3.66 Ni +1.59,+1.59 I |m| 0.00 to 0.14
↑ z2 xz yz x2-y2 xy, ↓ x2-y2  0.5690                    1.44      Fe +3.70,+3.70 Ni +1.59,+1.59 I |m| 0.00 to 0.14
↑ z2 xz yz x2-y2 xy, ↓ z2     0.6407                    1.42      Fe +3.70,+3.70 Ni +1.59,+1.59 I |m| 0.00 to 0.14
↑ xz yz x2-y2 xy, ↓ xz yz     1.4037                    0.37      Fe +2.27,+2.27 Ni +1.59,+1.59 I |m| 0.00 to 0.14
↑ xz yz x2-y2 xy, ↓ xz xy     1.4230                    0.32      Fe +2.26,+2.26 Ni +1.59,+1.59 I |m| 0.00 to 0.14
↑ xz yz xy, ↓ xz yz xy        2.1006                    1.86      Fe +0.00,+0.00 Ni +1.59,+1.59 I |m| 0.00 to 0.14
↑ xz yz x2-y2, ↓ xz yz x2-y2  3.4029                    1.35      Fe +0.00,+0.00 Ni +1.59,+1.59 I |m| 0.00 to 0.14

Occupation-matrix control in r²SCAN+U, polymorph S196, Ni with 8 electrons: 12 of 12 starts converged (the shell has 10 high-spin fillings), and the lowest 10 are listed
start                               above lowest (eV an ion)  gap (eV)  moments (μB)
↑ z2 xz yz x2-y2 xy, ↓ xz yz xy     0.0000                    1.86      Fe +3.66,+3.66 Ni +1.59,+1.59 I |m| 0.00 to 0.14
↑ z2 xz yz x2-y2 xy, ↓ z2 xz yz     0.0000                    1.86      Fe +3.66,+3.66 Ni +1.59,+1.59 I |m| 0.00 to 0.14
↑ z2 xz yz x2-y2 xy, ↓ z2 x2-y2 xy  0.0000                    1.86      Fe +3.66,+3.66 Ni +1.59,+1.59 I |m| 0.00 to 0.14
↑ z2 xz yz x2-y2 xy, ↓ z2 yz x2-y2  0.0000                    1.86      Fe +3.66,+3.66 Ni +1.59,+1.59 I |m| 0.00 to 0.14
↑ z2 xz yz x2-y2 xy, ↓ z2 xz x2-y2  0.0000                    1.86      Fe +3.66,+3.66 Ni +1.59,+1.59 I |m| 0.00 to 0.14
↑ z2 xz yz x2-y2 xy, ↓ z2 yz xy     0.6614                    1.28      Fe +3.66,+3.66 Ni +1.68,+1.68
↑ z2 xz yz x2-y2 xy, ↓ yz x2-y2 xy  0.6614                    1.27      Fe +3.66,+3.66 Ni +1.68,+1.68
↑ z2 xz yz x2-y2 xy, ↓ xz x2-y2 xy  0.6625                    1.27      Fe +3.66,+3.66 Ni +1.68,+1.69
↑ z2 xz yz x2-y2 xy, ↓ z2 xz xy     0.6626                    1.27      Fe +3.66,+3.66 Ni +1.68,+1.69
↑ xz yz x2-y2 xy, ↓ xz yz x2-y2 xy  0.7109                    1.10      Fe +3.66,+3.66 Ni -0.13,+0.14 I |m| 0.00 to 0.14

U-ramping in r²SCAN+U, polymorph S196
share of U  E (eV)         gap (eV)
0           -117657.47488  0.657
0.1         -117657.14429  0.938
0.2         -117656.8266   1.211
0.4         -117656.22177  1.483
0.6         -117655.6531   1.597
0.8         -117655.11843  1.722
1           -117654.61682  1.86

The routes to the ground state at that U, polymorph S196. Each is named for its start, which the run is free to leave. The fillings tried have the nominal charge's count of electrons, or one within an electron of it. Where none of them beat the state that the search began with, an element's lowest filling is that state's
route                          E (eV)         gap (eV)  moments (μB)
lowest of all                  -117654.61843  1.859     Fe +3.66,+3.66 Ni +1.59,+1.59 I |m| 0.00 to 0.14
each element's lowest filling  -117654.61843  1.858     Fe +3.66,+3.66 Ni +1.59,+1.59 I |m| 0.00 to 0.14
Our code's search              -117654.61689  1.873     Fe +3.66,+3.66 Ni -1.59,-1.59 I |m| 0.00 to 0.14
U-ramping                      -117654.61682  1.86      Fe +3.66,+3.66 Ni +1.59,+1.59 I |m| 0.00 to 0.14

Unlike fillings after relaxation of the cell and atoms in r²SCAN+U+D4, polymorph S196. The spin orders are calculated on filling 2
state      atoms  volume (Å³ an atom)  space group  E (eV)         gap (eV)  moments (μB)
filling 1  18     33.556               P1           -117657.18986  1.826     Fe +3.68,+3.68 Ni +1.62,+1.62 I |m| 0.00 to 0.13
filling 2  18     33.557               P1           -117657.19021  1.826     Fe +3.68,+3.68 Ni +1.62,+1.62 I |m| 0.00 to 0.13
filling 3  18     33.369               P1           -117655.70751  0.971     Fe +3.68,+3.68 Ni +0.18,+0.18

The same in HSE06+D4, polymorph S196
state      E (eV)         gap (eV)  moments (μB)
filling 2  -117498.60875  2.421     Fe +3.66,+3.66 Ni +1.57,+1.57 I |m| 0.00 to 0.15
filling 3  -117497.461    2.031     Fe +3.66,+3.66 Ni +0.09,-0.08 I |m| 0.00 to 0.14

The primitive cell to which the supercells and wavevectors below refer, and its spins, polymorph S196
a =   4.0783  -0.0002   0.0004  (Å; length 4.078)
b =   0.0001   7.1111   0.0181  (Å; length 7.111)
c =  -2.0563   3.3498  20.8357  (Å; length 21.203)
element  fractional position   moment (μB)
Fe       0.4367 0.8798 0.1786  +3.68
Fe       0.9369 0.3800 0.1780  +3.68
Ni       0.7721 0.5300 0.8538  +1.62
Ni       0.2717 0.0311 0.8536  +1.62

Collinear spin orders in r²SCAN+U, polymorph S196: the lowest 14 of 52, each against parallel spins in its own supercell (rows of the matrix on the primitive cell)
supercell    spins         above parallel (meV a primitive cell)  gap (eV)
100/011/002  uuuudduu      -5.764                                 1.83
100/011/003  uuuudduudduu  -5.282                                 1.83
101/010/003  uudddudduddd  -5.125                                 1.83
101/010/003  uuuudduudduu  -5.058                                 1.83
101/010/003  uuuudduuduuu  -4.455                                 1.82
100/010/001  uudd          -4.144                                 1.83
101/010/002  uuuudduu      -3.108                                 1.82
100/010/001  uddd          -3.026                                 1.83
100/010/001  uduu          -3.002                                 1.83
100/011/003  uuuuddduuddd  -2.198                                 1.86
100/011/003  uuuudududddd  -1.834                                 1.86
100/011/003  uudduduududu  -1.465                                 1.85
100/011/002  udduduud      -1.447                                 1.88
100/011/003  uuddduuddduu  -0.836                                 1.85

The order that is called the lowest from here on, polymorph S196
uuuudduu in 100/011/002

Heisenberg fit, E = −Σ J s·s′ over pairs of unit spins within 13.5 Å, polymorph S196: 52 orders, rms energy 12.600 meV, rms miss of an order that is left out 0.900 meV
pair   distance (Å)  pairs a cell  J (meV)         error (meV)
Fe–Fe  4.08–4.10     6             0.117           0.061
Fe–Fe  7.07–7.11     6             -0.015          0.052
Fe–Fe  8.16–8.20     6             -0.287          0.040
Fe–Fe  10.80–10.82   8             -0.056          0.046
Fe–Fe  10.86–10.86   4             -0.056          0.048
Fe–Fe  12.23–12.23   2             not determined
Fe–Fe  12.30–12.30   4             -0.037          0.041
Fe–Ni  6.75–6.77     2             0.043           0.114
Fe–Ni  7.88–7.93     12            -0.075          0.042
Fe–Ni  9.77–9.80     10            -0.141          0.034
Fe–Ni  9.83–9.84     2             not determined
Fe–Ni  10.58–10.61   8             0.001           0.043
Fe–Ni  10.64–10.65   4             0.004           0.052
Fe–Ni  12.72–12.77   17            0.034           0.036
Fe–Ni  12.78–12.83   7             -0.054          0.050
Ni–Ni  4.08–4.11     6             3.142           0.064
Ni–Ni  7.07–7.11     6             0.078           0.051
Ni–Ni  8.16–8.20     6             -0.941          0.040
Ni–Ni  10.79–10.82   8             -0.047          0.045
Ni–Ni  10.85–10.87   4             0.014           0.049
Ni–Ni  12.23–12.23   2             not determined
Ni–Ni  12.29–12.30   4             -0.040          0.041

Classical Monte Carlo on the fitted couplings, without anisotropy, polymorph S196. Those that aren't determined keep the damped fit's own values. The order parameter m is the root of the spins' share in their strongest wavevector, and the other columns are the largest cell's. χ is from the net moment's mean square with nothing subtracted, so in a cell with a net moment it grows with the cell
T (K)  m, 480 spins  m, 896 spins  m, 3840 spins  C (k_B a spin)  χ (μB/T a spin)  net moment / saturation  wavevector
2      0.519         0.520         0.360          1.07            0.129            0.006                    0.1 0 0.75
2.62   0.547         0.519         0.399          1.32            0.135            0.007                    0.1 0 0.75
3.47   0.520         0.496         0.349          1.04            0.129            0.008                    0.1 0 0.75
4.61   0.497         0.501         0.326          0.90            0.124            0.009                    0.1 0 0
5.7    0.507         0.459         0.290          0.86            0.114            0.010                    0.1 0 0.25
7.57   0.457         0.428         0.250          0.86            0.116            0.011                    0.1 0 0.75
10     0.449         0.277         0.216          0.66            0.138            0.014                    0.1 0 0.75
12.4   0.398         0.262         0.159          0.65            0.127            0.015                    0.1 0 0.75

Peaks in that Monte Carlo, polymorph S196
spins  peak of m's variance (K)  maximum of smoothed C (K)  its height (k_B a spin)
480    6.52                      2.62                       1.29
896    8.61                      2.44                       1.42
3840   6.55                      2.62                       1.27
peak of m's variance for 8 sets of couplings drawn from the fit's errors, each cooled through half as many temperatures, 480 spins (K): 3.06, 3.06, 11.21, 3.79, 5.31, 4.52, 3.35, 3.94
their standard deviation (K): 2.71
m at the lowest temperature (2 K), from the smallest cell to the largest: 0.519, 0.520, 0.360
the largest cell's strongest wavevector at the 18 temperatures below the peak: 0.1 0 0.75 at 6; 0.1 0 0.5 at 5; 0.1 0 0.25 at 5; 0.1 0 0 at 2
its highest m there: 0.399, too low to establish an order with one wavevector

The lowest order after its own relaxation in r²SCAN+U+D4, polymorph S196. A supercell has its own k-mesh, so this energy doesn't compare with the primitive cell's
state         atoms  volume (Å³ an atom)  space group  E (eV)         gap (eV)  moments (μB)
lowest order  36     33.557               P1           -235314.39005  1.831     Fe +3.68,+3.68,-3.68,-3.68 Ni +1.62,+1.62,+1.62,+1.62 I |m| 0.00 to 0.13



Our DFT code, the lowest of the runs with spin–orbit coupling, polymorph S196. Fully relativistic potentials give this energy a zero of its own.
r²SCAN+U gives a shell that isn't half full too little orbital moment, in an f shell by several times, so its orbital and total moments here are unreliable
Magnetization: |M| = 7.9555 μB,  M = (+7.9555, +0.0000, +0.0000) μB
E sigma→0 (E₀):  -235001.195986 eV
--- Hubbard shell moments (per corrected site; Tr N in electrons; μ in μ_B) ---
  shell 0 (Fe): Tr N=6.2947  μ_S=(+3.6889, +0.0002, -0.0002)  μ_L=(+0.0633, +0.0128, -0.0058)  μ=(+3.7522, +0.0130, -0.0060)
  shell 1 (Fe): Tr N=6.2958  μ_S=(+3.6876, -0.0002, +0.0002)  μ_L=(+0.0635, -0.0127, +0.0061)  μ=(+3.7512, -0.0129, +0.0063)
  shell 2 (Ni): Tr N=8.3962  μ_S=(+1.5864, -0.0000, -0.0000)  μ_L=(+0.0738, +0.0001, -0.0001)  μ=(+1.6603, +0.0001, -0.0001)
  shell 3 (Ni): Tr N=8.3938  μ_S=(+1.5892, +0.0000, -0.0000)  μ_L=(+0.0740, -0.0000, +0.0000)  μ=(+1.6632, -0.0000, +0.0000)
  shell 4 (Fe): Tr N=6.2955  μ_S=(-3.6879, -0.0002, +0.0002)  μ_L=(-0.0634, -0.0127, +0.0060)  μ=(-3.7513, -0.0129, +0.0061)
  (the other shells' lines are left out)

Our DFT code, high-frequency dielectric tensor by linear response in HSE06, polymorph S196, and the hybrid's share of exact exchange
  4.769   -0.001    0.007
 -0.001    4.861   -0.091
  0.007   -0.091    3.924
3 / trace = 3 / 13.553 = 0.221
Our DFT code warned that the k-mesh looks too coarse for this response.

On the structure relaxed in r2SCAN+EpsX+D4, polymorph S196 (36 atoms, Cm, 32.997 Å³ an atom). The gaps are between the points of a coarse k-mesh, and so are upper limits
method and order                E (eV)         gap (eV)  net moment (μB)  moments (μB)
r2SCAN+EpsX+D4, lowest order    -235309.15562  3.504     8.0              Fe +3.67,+3.67,-3.67,-3.67 Ni +1.63,+1.63,+1.63,+1.63 I |m| 0.00 to 0.13
r2SCAN+EpsX+D4, parallel spins  -235309.14094  3.494     24.0             Fe +3.68,+3.68,+3.68,+3.67 Ni +1.63,+1.63,+1.63,+1.63 I |m| 0.00 to 0.14
HSE06+D4, lowest order          -234997.40497  2.48      8.0              Fe +3.64,+3.64,-3.64,-3.63 Ni +1.56,+1.56,+1.56,+1.56 I |m| 0.00 to 0.15

The lowest order's own cell after that relaxation, and its moments over 0.3 μB, polymorph S196
a =  -4.1168   0.0001  -0.0019  (Å; length 4.117)
b =   0.0005  13.9963  -0.0062  (Å; length 13.996)
c =  -2.0481   3.7634 -20.6187  (Å; length 21.059)
element  fractional position   moment (μB)
Fe       0.7444 0.5305 0.8217  +3.67
Fe       0.2441 0.2804 0.8223  +3.67
Ni       0.0826 0.6941 0.1457  +1.63
Ni       0.5823 0.4445 0.1460  +1.63
Fe       0.7443 0.0304 0.8218  -3.67
Fe       0.2440 0.7804 0.8224  -3.67
Ni       0.0826 0.1941 0.1457  +1.63
Ni       0.5824 0.9444 0.1460  +1.63

### Limits

An order is the lowest only among the collinear ones that were tried, and on the one state of the open shells that they started from. Any temperature is for classical spins with fitted couplings. For an open f shell that isn't half filled, those leave out the shell's large anisotropy, and the temperature is no prediction.

## Charges and bonding of ZnFeNiI6 in polymorph S196

It is one ordered structure, in space group P1.

Bader's analysis divides space at the surfaces across which the electron density has no gradient, so that each nucleus has a basin. The basins were found in the density of all electrons, rebuilt from the projector-augmented waves, with the weights of Yu and Trinkle in critic2. The smooth valence density was then added up in them, since a grid can't resolve the cusps at the nuclei.

The cell has 18 atoms, and these vectors in Å, which fix the axes x, y and z and all fractional coordinates: a₁ = (4.0259, -0.0007, 0.0035); a₂ = (-0.0007, 7.0491, 0.0061); a₃ = (2.0112, 3.2857, 20.5181). The density is that of r²SCAN+rVV10 in VASP at 600 eV, on a 6×4×1 mesh of k-points, and is tabulated on a grid of 72×120×360 points. A Hubbard U − J of 2.2 eV on the d shell of Fe and 2.3 eV on the d shell of Ni is added, as calculated in VASP for this composition, chosen within the range tried to match HSE06's moment, and the structure is kept as it was relaxed, without a U and with the relaxation's own spins. The spins are in the lowest collinear order that was found for a cell of 18 atoms, with opposed sublattices.

```
       N       E                     dE             d eps       ncg     rms          rms(c)
DAV:   1     0.306971726947E+04    0.30697E+04   -0.71770E+04  8290   0.269E+03
DAV:   2     0.414134268018E+03   -0.26556E+04   -0.25142E+04  9590   0.107E+03
DAV:   3    -0.260328652017E+03   -0.67446E+03   -0.63048E+03 12280   0.664E+02
DAV:   4    -0.382037243934E+03   -0.12171E+03   -0.11726E+03 12320   0.315E+02
DAV:   5    -0.405903470097E+03   -0.23866E+02   -0.23251E+02 12280   0.140E+02
DAV:   6    -0.412144088181E+03   -0.62406E+01   -0.60930E+01 12320   0.826E+01    0.406E+01
DAV:   7    -0.364137912123E+03    0.48006E+02   -0.17437E+02 11110   0.270E+02    0.280E+01
DAV:   8    -0.365716977420E+03   -0.15791E+01   -0.27379E+01 11600   0.150E+02    0.418E+01
DAV:   9    -0.365179834641E+03    0.53714E+00   -0.39780E+01 11280   0.940E+01    0.190E+01
DAV:  10    -0.365280031881E+03   -0.10020E+00   -0.28414E+00 11480   0.569E+01    0.114E+01
DAV:  11    -0.366491484421E+03   -0.12115E+01   -0.27741E+00 11250   0.470E+01    0.100E+01
DAV:  12    -0.366971169504E+03   -0.47969E+00   -0.30200E+00 11470   0.278E+01    0.952E+00
DAV:  13    -0.367439633350E+03   -0.46846E+00   -0.29053E+00 12060   0.249E+01    0.616E+00
DAV:  14    -0.367833760424E+03   -0.39413E+00   -0.61735E-01 12220   0.119E+01    0.498E+00
DAV:  15    -0.368096360336E+03   -0.26260E+00   -0.43623E-01 11710   0.180E+01    0.267E+00
DAV:  16    -0.368118641104E+03   -0.22281E-01   -0.14040E-01 12300   0.866E+00    0.183E+00
DAV:  17    -0.368123921242E+03   -0.52801E-02   -0.51270E-02 12320   0.711E+00    0.111E+00
DAV:  18    -0.368119050796E+03    0.48704E-02   -0.25046E-02 12260   0.471E+00    0.836E-01
DAV:  19    -0.368108716071E+03    0.10335E-01   -0.21980E-02 12100   0.507E+00    0.632E-01
DAV:  20    -0.368098080579E+03    0.10635E-01   -0.37088E-02 11940   0.598E+00    0.402E-01
DAV:  21    -0.368096261072E+03    0.18195E-02   -0.35967E-02 12010   0.329E+00    0.321E-01
DAV:  22    -0.368097102328E+03   -0.84126E-03   -0.10358E-02 11660   0.688E-01    0.431E-01
DAV:  23    -0.368096802060E+03    0.30027E-03   -0.13154E-03 12270   0.659E-01    0.449E-01
DAV:  24    -0.368096250047E+03    0.55201E-03   -0.54203E-03 11870   0.216E+00    0.603E-01
DAV:  25    -0.368096808077E+03   -0.55803E-03   -0.44331E-03 12210   0.834E-01    0.883E-01
DAV:  26    -0.368097118270E+03   -0.31019E-03   -0.99085E-04 12040   0.401E-01    0.112E+00
DAV:  27    -0.368096711971E+03    0.40630E-03   -0.26851E-04 12030   0.344E-01    0.913E-01
DAV:  28    -0.368096150637E+03    0.56133E-03   -0.42916E-03 11020   0.939E-01    0.168E-01
DAV:  29    -0.368096357272E+03   -0.20663E-03   -0.44924E-03 12030   0.137E+00    0.398E-01
DAV:  30    -0.368096763413E+03   -0.40614E-03   -0.27862E-03 12190   0.856E-01    0.489E-01
DAV:  31    -0.368097007266E+03   -0.24385E-03   -0.13157E-03 12160   0.554E-01    0.343E-01
DAV:  32    -0.368097250216E+03   -0.24295E-03   -0.12581E-03 11980   0.652E-01    0.172E-01
DAV:  33    -0.368097548305E+03   -0.29809E-03   -0.12627E-03 12200   0.554E-01    0.934E-02
DAV:  34    -0.368097675104E+03   -0.12680E-03   -0.31568E-04 10480   0.222E-01    0.804E-02
DAV:  35    -0.368097949021E+03   -0.27392E-03   -0.79954E-04 11720   0.439E-01    0.239E-01
DAV:  36    -0.368098559028E+03   -0.61001E-03   -0.76464E-03 11240   0.936E-01    0.191E-01
DAV:  37    -0.368098801372E+03   -0.24234E-03   -0.10895E-03 11380   0.235E-01    0.230E-01
DAV:  38    -0.368099063050E+03   -0.26168E-03   -0.22707E-03  9660   0.506E-01    0.168E-01
DAV:  39    -0.368099396925E+03   -0.33387E-03   -0.47198E-03 11920   0.812E-01    0.120E-01
DAV:  40    -0.368099704058E+03   -0.30713E-03   -0.44644E-03 11610   0.654E-01    0.141E-01
DAV:  41    -0.368099893031E+03   -0.18897E-03   -0.18659E-03 10390   0.533E-01    0.613E-02
DAV:  42    -0.368100057520E+03   -0.16449E-03   -0.36892E-03 11350   0.595E-01    0.507E-02
DAV:  43    -0.368100138428E+03   -0.80908E-04   -0.40506E-04 10310   0.121E-01    0.535E-02
DAV:  44    -0.368100171769E+03   -0.33341E-04   -0.22602E-04  6920   0.149E-01    0.489E-02
DAV:  45    -0.368100256410E+03   -0.84641E-04   -0.20058E-03  9820   0.427E-01    0.484E-02
DAV:  46    -0.368100342093E+03   -0.85683E-04   -0.29903E-03 10880   0.614E-01    0.404E-02
DAV:  47    -0.368100377583E+03   -0.35490E-04   -0.25232E-04 10840   0.104E-01    0.286E-02
DAV:  48    -0.368100401421E+03   -0.23838E-04   -0.13753E-04  5950   0.125E-01    0.264E-02
DAV:  49    -0.368100317013E+03    0.84408E-04   -0.10876E-03  7750   0.333E-01    0.277E-02
DAV:  50    -0.368100300034E+03    0.16979E-04   -0.48863E-04  8780   0.309E-01    0.344E-02
DAV:  51    -0.368100387032E+03   -0.86997E-04   -0.10376E-03  8820   0.337E-01    0.382E-02
DAV:  52    -0.368100440159E+03   -0.53127E-04   -0.60945E-04 10310   0.217E-01    0.454E-02
DAV:  53    -0.368100442229E+03   -0.20696E-05   -0.45595E-05  7820   0.438E-02
   1 F= -.36810044E+03 E0= -.36810044E+03  d E =-.199383E-62  mag=     4.0002
```

This is critic2's table, with the atoms in order of atomic number. Volumes are in bohr³, each of 0.14818 Å³. The last column has the valence electrons in each basin, and the columns cp, ncp and mult, which label the sites, aren't used. Nor are Pop and Lap, the sums of the whole density and its Laplacian, which the cusps spoil.

```
* Integrated atomic properties
# Integrable properties 1 to 4
# Id   cp   ncp   Name  Z   mult     Volume            Pop             Lap          electrons
  1    1    1      Fe   26  --   8.76967668E+01  2.44910022E+01  2.06576847E-01  1.49401205E+01
  2    2    2      Fe   26  --   8.75950817E+01  2.48853427E+01  2.10611683E-02  1.49393463E+01
  3    3    3      Ni   28  --   8.57683287E+01  2.65276972E+01  2.30955484E-01  1.71920058E+01
  4    4    4      Ni   28  --   8.59720989E+01  2.62692809E+01  2.54767668E-01  1.71887419E+01
  5    5    5      Zn   30  --   1.00501330E+02  2.81732112E+01  1.05845043E-01  1.12074676E+01
  6    6    6      Zn   30  --   1.01377926E+02  2.81818271E+01 -2.66553176E-02  1.12083986E+01
  7    7    7      I    53  --   2.80871840E+02  5.18844330E+01 -4.28976911E-01  7.52952090E+00
  8    8    8      I    53  --   2.79560214E+02  5.72351568E+01  2.07605968E-02  7.53009127E+00
  9    9    9      I    53  --   2.92658254E+02  5.16188689E+01  4.05764207E-01  7.39217306E+00
  10   10   10     I    53  --   2.70324307E+02  5.17237153E+01 -4.12493763E-01  7.40545071E+00
  11   11   11     I    53  --   2.70294769E+02  5.24470256E+01 -1.54413190E-01  7.40466884E+00
  12   12   12     I    53  --   2.67027759E+02  5.17531595E+01  5.35256269E-01  7.40472037E+00
  13   13   13     I    53  --   2.79264936E+02  5.35806837E+01  2.87536763E-02  7.52884145E+00
  14   14   14     I    53  --   2.90659643E+02  5.18939828E+01 -1.58584897E-01  7.39107132E+00
  15   15   15     I    53  --   2.95498766E+02  5.18276430E+01 -4.07895737E-01  7.40064265E+00
  16   16   16     I    53  --   2.98178068E+02  5.18361155E+01  4.20035588E-01  7.40160433E+00
  17   17   17     I    53  --   2.73664369E+02  5.18357582E+01 -2.25034206E-01  7.40480057E+00
  18   18   18     I    53  --   2.81709253E+02  5.20828479E+01 -4.15722525E-01  7.53033403E+00
------------------------------------------------------------------------------------------------
  Sum                            3.92862371E+03  7.88247752E+02 -2.51740295E-11  1.76000000E+02
```

critic2 took 8.3 s, reading the grids included, with 16 threads (Intel(R) Xeon(R) Processor).

The basins hold 176.000 of the cell's 176 valence electrons, and fill 582.16 of its 582.16 Å³. An atom's charge is the valence count that the calculation gives it, less the electrons N in its basin. Its radius is that of a sphere of the basin's volume.

The moments are sums of VASP's spin density in soft-edged spheres round the atoms, as large as can be without overlapping (radii Fe 1.28 Å, Ni 1.26 Å, I 1.18 Å). They miss the spin between the spheres, so they can lie below VASP's projected moments.

| Site | Atoms | Fractional position | Valence | N | Charge (e) | Volume (Å³) | Radius (Å) | Moment in a sphere (μB) |
| --- | --- | --- | --- | --- | --- | --- | --- | --- |
| Zn1 | 1 | 0.608 0.586 0.476 | 12 | 11.207 | +0.793 | 14.89 | 1.53 | 0.00 |
| Zn2 | 1 | 0.566 0.156 0.563 | 12 | 11.208 | +0.792 | 15.02 | 1.53 | 0.00 |
| Fe1 | 1 | 0.251 0.879 0.178 | 16 | 14.940 | +1.060 | 13.00 | 1.46 | +3.65 |
| Fe2 | 1 | 0.751 0.380 0.178 | 16 | 14.939 | +1.061 | 12.98 | 1.46 | +3.65 |
| Ni1 | 1 | 0.917 0.527 0.854 | 18 | 17.192 | +0.808 | 12.71 | 1.45 | -1.57 |
| Ni2 | 1 | 0.417 0.028 0.854 | 18 | 17.189 | +0.811 | 12.74 | 1.45 | -1.57 |
| I1 | 1 | 0.715 0.676 0.257 | 7 | 7.529 | -0.529 | 41.62 | 2.15 | +0.08 |
| I2 | 1 | 0.294 0.583 0.099 | 7 | 7.530 | -0.530 | 41.43 | 2.15 | +0.08 |
| I3 | 1 | 0.134 0.788 0.426 | 7 | 7.392 | -0.392 | 43.37 | 2.18 | 0.00 |
| I4 | 1 | 0.880 0.828 0.927 | 7 | 7.405 | -0.405 | 40.06 | 2.12 | -0.12 |
| I5 | 1 | 0.380 0.327 0.927 | 7 | 7.405 | -0.405 | 40.05 | 2.12 | -0.12 |
| I6 | 1 | 0.454 0.728 0.781 | 7 | 7.405 | -0.405 | 39.57 | 2.11 | -0.13 |
| I7 | 1 | 0.788 0.082 0.100 | 7 | 7.529 | -0.529 | 41.38 | 2.15 | +0.07 |
| I8 | 1 | 0.041 0.954 0.613 | 7 | 7.391 | -0.391 | 43.07 | 2.17 | 0.00 |
| I9 | 1 | 0.546 0.488 0.603 | 7 | 7.401 | -0.401 | 43.79 | 2.19 | 0.00 |
| I10 | 1 | 0.628 0.254 0.436 | 7 | 7.402 | -0.402 | 44.19 | 2.19 | 0.00 |
| I11 | 1 | 0.954 0.230 0.780 | 7 | 7.405 | -0.405 | 40.55 | 2.13 | -0.13 |
| I12 | 1 | 0.209 0.178 0.256 | 7 | 7.530 | -0.530 | 41.74 | 2.15 | +0.08 |

For an error bar the charges were found again in r²SCAN+U with lighter settings: 500 eV, a 3×2×1 mesh, a grid of 60×100×288 points and no rVV10.

```
* Integrated atomic properties
# Integrable properties 1 to 4
# Id   cp   ncp   Name  Z   mult     Volume            Pop             Lap          electrons
  1    1    1      Fe   26  --   8.74261768E+01  2.52636653E+01  2.86167670E-01  1.49262802E+01
  2    2    2      Fe   26  --   8.72956012E+01  2.82620828E+01  1.09289270E+00  1.49268728E+01
  3    3    3      Ni   28  --   8.55651762E+01  3.01914998E+01 -4.43820434E-01  1.71804783E+01
  4    4    4      Ni   28  --   8.57669870E+01  3.35221144E+01 -7.37104562E-01  1.71771826E+01
  5    5    5      Zn   30  --   1.00127052E+02  2.78138620E+01 -1.42334391E-01  1.11976262E+01
  6    6    6      Zn   30  --   1.01065501E+02  2.90432372E+01 -6.29967788E-02  1.11990331E+01
  7    7    7      I    53  --   2.81069858E+02  5.22046656E+01 -5.88422475E-01  7.53665270E+00
  8    8    8      I    53  --   2.79655007E+02  5.13291881E+01 -6.07013094E-01  7.53595101E+00
  9    9    9      I    53  --   2.92960307E+02  5.17911101E+01 -5.06284554E-01  7.40040649E+00
  10   10   10     I    53  --   2.70425931E+02  5.55692944E+01  7.74190526E-01  7.41119366E+00
  11   11   11     I    53  --   2.70408953E+02  5.23960104E+01  1.47473706E+00  7.41056066E+00
  12   12   12     I    53  --   2.67134563E+02  5.35016589E+01 -1.26991022E-02  7.41034243E+00
  13   13   13     I    53  --   2.79441530E+02  5.29588635E+01 -1.32969398E+00  7.53609121E+00
  14   14   14     I    53  --   2.90937855E+02  5.08449204E+01  3.94613647E-01  7.39894634E+00
  15   15   15     I    53  --   2.95550718E+02  5.15495162E+01 -4.84665619E-01  7.40247600E+00
  16   16   16     I    53  --   2.98238690E+02  5.09060025E+01  7.91239952E-02  7.40324978E+00
  17   17   17     I    53  --   2.73754074E+02  5.40737035E+01  6.02546557E-01  7.41043403E+00
  18   18   18     I    53  --   2.81799729E+02  5.18124519E+01  2.10762836E-01  7.53622532E+00
------------------------------------------------------------------------------------------------
  Sum                            3.92862371E+03  8.03033847E+02 -9.99536565E-12  1.76000003E+02
```

critic2 took 4.9 s, reading the grids included, with 16 threads (Intel(R) Xeon(R) Processor).

Then they were found with those settings in the hybrid HSE06, with no U.

```
       N       E                     dE             d eps       ncg     rms          rms(c)
DAV:   1    -0.724451934917E+02   -0.72445E+02   -0.27455E+00  3030   0.244E+01    0.112E+00
DAV:   2    -0.724713567205E+02   -0.26163E-01   -0.35590E-01  3120   0.938E+00    0.701E-01
DAV:   3    -0.724764270510E+02   -0.50703E-02   -0.69313E-02  3300   0.383E+00    0.549E-01
DAV:   4    -0.724760790112E+02    0.34804E-03   -0.11006E-02  2745   0.227E+00    0.394E-01
DAV:   5    -0.724756042508E+02    0.47476E-03   -0.47840E-03  2700   0.136E+00    0.295E-01
DAV:   6    -0.724754197470E+02    0.18450E-03   -0.41860E-04  1380   0.446E-01    0.226E-01
DAV:   7    -0.724752762087E+02    0.14354E-03   -0.35114E-04  1275   0.487E-01    0.171E-01
DAV:   8    -0.724752109471E+02    0.65262E-04   -0.24437E-04  1200   0.355E-01    0.131E-01
DAV:   9    -0.724752071994E+02    0.37476E-05   -0.45442E-04  1335   0.274E-01    0.101E-01
DAV:  10    -0.724752100442E+02   -0.28448E-05   -0.23469E-04  1200   0.293E-01    0.792E-02
DAV:  11    -0.724752241809E+02   -0.14137E-04   -0.25539E-04  1245   0.257E-01    0.632E-02
DAV:  12    -0.724752425421E+02   -0.18361E-04   -0.21799E-04  1230   0.250E-01    0.518E-02
DAV:  13    -0.724752590022E+02   -0.16460E-04   -0.17185E-04  1215   0.230E-01    0.435E-02
DAV:  14    -0.724752801656E+02   -0.21163E-04   -0.21013E-04  1290   0.228E-01
   1 F= -.72475280E+02 E0= -.72475280E+02  d E =-.181543E-13  mag=     4.0000
```

```
* Integrated atomic properties
# Integrable properties 1 to 4
# Id   cp   ncp   Name  Z   mult     Volume            Pop             Lap          electrons
  1    1    1      Fe   26  --   8.85155800E+01  2.52760141E+01  1.71337676E-01  1.49387650E+01
  2    2    2      Fe   26  --   8.83956728E+01  2.82756967E+01  9.57468155E-01  1.49398194E+01
  3    3    3      Ni   28  --   8.67595397E+01  3.02143682E+01 -4.21973452E-01  1.72033128E+01
  4    4    4      Ni   28  --   8.69601131E+01  3.35448927E+01 -4.76775811E-01  1.72000090E+01
  5    5    5      Zn   30  --   9.90567775E+01  2.77916452E+01 -1.29060488E-01  1.11757814E+01
  6    6    6      Zn   30  --   9.99699482E+01  2.90206985E+01 -1.02418210E-01  1.11769156E+01
  7    7    7      I    53  --   2.80473876E+02  5.21976010E+01 -5.46319811E-01  7.52943848E+00
  8    8    8      I    53  --   2.79129387E+02  5.13236327E+01 -5.67870540E-01  7.52995591E+00
  9    9    9      I    53  --   2.93529783E+02  5.18021063E+01 -4.41137104E-01  7.41217447E+00
  10   10   10     I    53  --   2.69797722E+02  5.55578797E+01  7.82476525E-01  7.39929772E+00
  11   11   11     I    53  --   2.69781417E+02  5.23845867E+01  1.33022854E+00  7.39865809E+00
  12   12   12     I    53  --   2.66446726E+02  5.34899492E+01 -8.83569794E-02  7.39818732E+00
  13   13   13     I    53  --   2.78897561E+02  5.29523222E+01 -1.29411242E+00  7.52924191E+00
  14   14   14     I    53  --   2.91552313E+02  5.08563896E+01  3.15251798E-01  7.41108578E+00
  15   15   15     I    53  --   2.96180700E+02  5.15604074E+01 -4.71486570E-01  7.41414457E+00
  16   16   16     I    53  --   2.98850579E+02  5.09168967E+01  9.92246645E-02  7.41495418E+00
  17   17   17     I    53  --   2.73105997E+02  5.40620775E+01  6.42181516E-01  7.39845853E+00
  18   18   18     I    53  --   2.81220018E+02  5.18062770E+01  2.41342512E-01  7.52980271E+00
------------------------------------------------------------------------------------------------
  Sum                            3.92862371E+03  8.03033441E+02  1.04517506E-11  1.76000003E+02
```

The error bar is the root of the sum of the squares of the two changes in each element's mean. It covers the settings and the choice between these two functionals, and not the choice of how to divide space.

| Element | First run (e) | Lighter settings (e) | HSE06 (e) | ± |
| --- | --- | --- | --- | --- |
| Zn | +0.792 | +0.802 | +0.824 | 0.024 |
| Fe | +1.060 | +1.073 | +1.061 | 0.018 |
| Ni | +0.810 | +0.821 | +0.798 | 0.026 |
| I | -0.444 | -0.449 | -0.447 | 0.006 |

Hirshfeld's rule divides space otherwise. It shares the density at each point among the atoms in proportion to their free, neutral densities, and usually gives smaller charges. Here it was applied to the smooth valence density of the first run.

```
* Integrated atomic properties
# Integrable properties 1 to 4
# Id   cp   ncp   Name  Z   mult     Volume            Pop             Lap          electrons
  1    1    1      Fe   26  --   1.43641653E+02  2.54489413E+01  9.21915345E-01  1.58436672E+01
  2    2    2      Fe   26  --   1.43656534E+02  2.58405190E+01  9.17085779E-01  1.58398552E+01
  3    3    3      Ni   28  --   1.28495483E+02  2.72962903E+01  4.75917759E-01  1.79076405E+01
  4    4    4      Ni   28  --   1.28835658E+02  2.70380813E+01  4.83501385E-01  1.79050129E+01
  5    5    5      Zn   30  --   1.42972666E+02  2.87599728E+01  8.12924948E-02  1.17612490E+01
  6    6    6      Zn   30  --   1.43985963E+02  2.87676972E+01  8.12632711E-02  1.17613996E+01
  7    7    7      I    53  --   2.52938091E+02  5.14088587E+01 -4.54902729E-01  7.08130861E+00
  8    8    8      I    53  --   2.51545396E+02  5.67543290E+01 -4.64450248E-01  7.07653442E+00
  9    9    9      I    53  --   2.70897887E+02  5.13262724E+01 -3.91969808E-02  7.11651179E+00
  10   10   10     I    53  --   2.48709437E+02  5.13384953E+01 -2.42104170E-01  7.04659008E+00
  11   11   11     I    53  --   2.48749385E+02  5.20617679E+01 -2.39812042E-01  7.04589169E+00
  12   12   12     I    53  --   2.45438891E+02  5.13669776E+01 -2.42454787E-01  7.04499717E+00
  13   13   13     I    53  --   2.51416973E+02  5.31066074E+01 -4.52595758E-01  7.08209956E+00
  14   14   14     I    53  --   2.68875825E+02  5.16027185E+01 -3.75162540E-02  7.11664346E+00
  15   15   15     I    53  --   2.75301228E+02  5.15351492E+01 -3.89534709E-02  7.12419511E+00
  16   16   16     I    53  --   2.77744537E+02  5.15427372E+01 -4.16581737E-02  7.12423484E+00
  17   17   17     I    53  --   2.51865105E+02  5.14512113E+01 -2.42314918E-01  7.04642155E+00
  18   18   18     I    53  --   2.53553000E+02  5.16011252E+01 -4.65016503E-01  7.07574753E+00
------------------------------------------------------------------------------------------------
  Sum                            3.92862371E+03  7.88247752E+02  4.13165058E-11  1.76000000E+02
```

critic2 took 13.5 s, reading the grids included, with 16 threads (Intel(R) Xeon(R) Processor).

| Element | Valence | Mean N | Hirshfeld charge (e) | Bader charge (e) |
| --- | --- | --- | --- | --- |
| Zn | 12 | 11.761 | +0.239 | +0.792 |
| Fe | 16 | 15.842 | +0.158 | +1.060 |
| Ni | 18 | 17.906 | +0.094 | +0.810 |
| I | 7 | 7.082 | -0.082 | -0.444 |

The nominal charges are oxidation states that were assumed with the composition, and not calculated, so they need not be this structure's. Against them the mean Bader charges are Zn +0.79 for +2 (40%), Fe +1.06 for +2 (53%), Ni +0.81 for +2 (40%) and I -0.44 for -1 (44%).

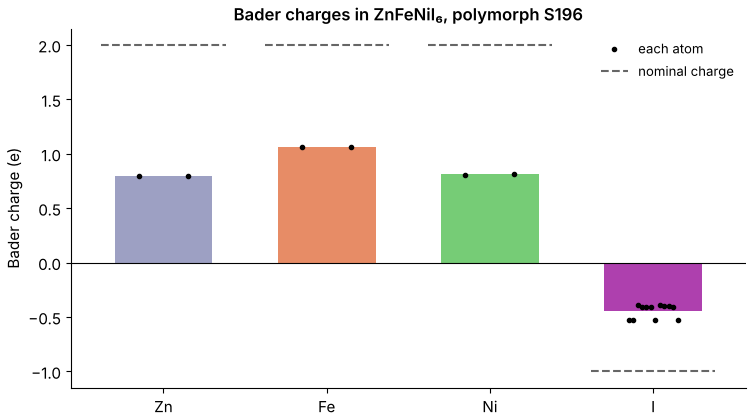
The Bader charge of each atom (dots) and each element's mean (bars), with the assumed nominal charges (dashed).

Neighbours are pairs with no third atom in the sphere that they span, and within 1.2 times either atom's nearest distance, with each distance scaled by the two covalent radii. A contact with under a fifth of the density of the densest one between the same elements is left out, as is one whose line dips twice. Along each pair's straight line the density of all electrons was interpolated, and its least value found. That lies close to the bond critical point of an unbent bond. It is low where closed shells touch, and higher where electrons are shared. Its place divides the distance into two radii.

| Pair | Distance (Å) | In the cell | Least density (e/Å³) | First radius (Å) | Second radius (Å) |
| --- | --- | --- | --- | --- | --- |
| Zn1–I3 | 2.590 | 2 | 0.399 | 1.11 | 1.48 |
| Zn2–I8 | 2.591 | 1 | 0.399 | 1.11 | 1.48 |
| Zn2–I8 | 2.592 | 1 | 0.398 | 1.11 | 1.48 |
| Zn1–I9 | 2.609 | 1 | 0.386 | 1.12 | 1.49 |
| Zn1–I10 | 2.609 | 1 | 0.385 | 1.12 | 1.49 |
| Zn2–I9 | 2.609 | 1 | 0.386 | 1.12 | 1.49 |
| Zn2–I10 | 2.610 | 1 | 0.385 | 1.12 | 1.49 |
| Ni1–I6 | 2.768 | 2 | 0.278 | 1.13 | 1.63 |
| Ni1–I5 | 2.770 | 1 | 0.277 | 1.14 | 1.63 |
| Ni2–I4 | 2.770 | 1 | 0.277 | 1.14 | 1.63 |
| Ni1–I5 | 2.771 | 1 | 0.276 | 1.14 | 1.63 |
| Ni2–I4 | 2.772 | 1 | 0.276 | 1.14 | 1.64 |
| Ni2–I11 | 2.777 | 2 | 0.273 | 1.14 | 1.64 |
| Ni1–I11 | 2.786 | 1 | 0.269 | 1.14 | 1.64 |
| Ni2–I5 | 2.787 | 1 | 0.268 | 1.14 | 1.64 |
| Ni2–I6 | 2.791 | 1 | 0.266 | 1.14 | 1.65 |
| Ni1–I4 | 2.792 | 1 | 0.266 | 1.14 | 1.65 |
| Fe1–I1 | 2.819 | 1 | 0.271 | 1.18 | 1.64 |
| Fe2–I2 | 2.820 | 1 | 0.267 | 1.18 | 1.64 |
| Fe2–I12 | 2.821 | 1 | 0.266 | 1.18 | 1.64 |
| Fe1–I7 | 2.822 | 1 | 0.269 | 1.19 | 1.64 |
| Fe1–I7 | 2.838 | 1 | 0.250 | 1.19 | 1.65 |
| Fe2–I12 | 2.838 | 1 | 0.257 | 1.19 | 1.65 |
| Fe2–I2 | 2.839 | 1 | 0.256 | 1.19 | 1.65 |
| Fe1–I1 | 2.842 | 1 | 0.249 | 1.19 | 1.65 |
| Fe2–I7 | 2.847 | 1 | 0.246 | 1.20 | 1.65 |
| Fe2–I1 | 2.848 | 1 | 0.246 | 1.20 | 1.65 |
| Fe1–I2 | 2.850 | 1 | 0.249 | 1.20 | 1.65 |
| Fe1–I12 | 2.855 | 1 | 0.247 | 1.20 | 1.66 |

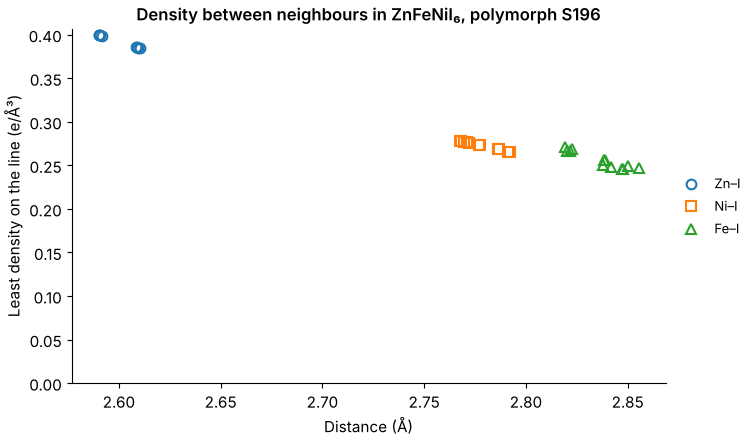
The least electron density on the straight line between each pair of neighbours, against their distance.

This is the density in e/Å³ along the densest contact of each pair of elements, against the share of the way from the first atom to the second.

| Share | Zn–I, 2.59 Å | Ni–I, 2.77 Å | Fe–I, 2.82 Å |
| --- | --- | --- | --- |
| 0.15 | 21 | 13.9 | 13.1 |
| 0.20 | 6.66 | 4.44 | 4.69 |
| 0.25 | 2.25 | 1.47 | 1.64 |
| 0.30 | 0.939 | 0.604 | 0.663 |
| 0.35 | 0.532 | 0.345 | 0.357 |
| 0.40 | 0.413 | 0.28 | 0.276 |
| 0.45 | 0.405 | 0.292 | 0.28 |
| 0.50 | 0.459 | 0.348 | 0.331 |
| 0.55 | 0.563 | 0.445 | 0.424 |
| 0.60 | 0.726 | 0.599 | 0.571 |
| 0.65 | 0.994 | 0.835 | 0.795 |
| 0.70 | 1.59 | 1.28 | 1.2 |
| 0.75 | 3.51 | 2.58 | 2.37 |
| 0.80 | 10.3 | 7.57 | 6.92 |
| 0.85 | 28 | 23.5 | 22.2 |

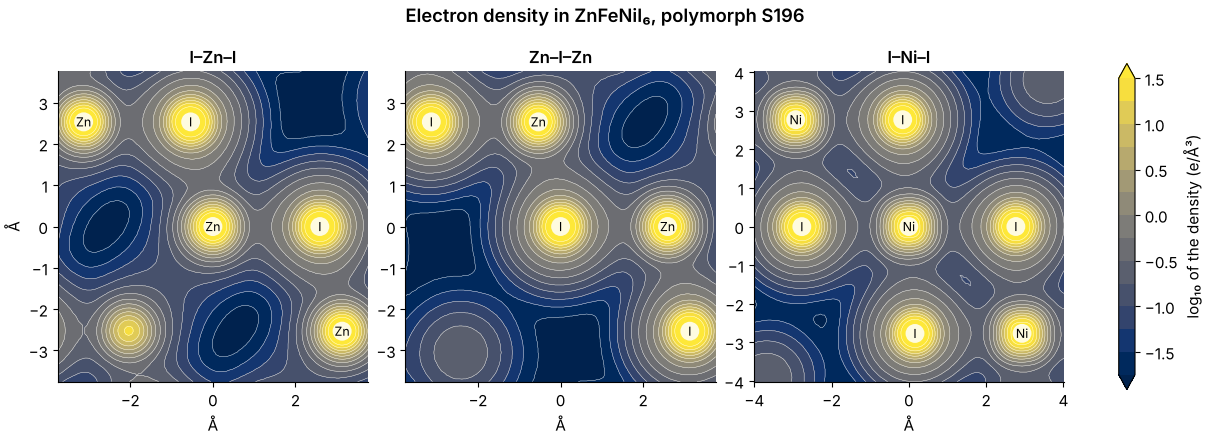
The density of all electrons in planes through I–Zn–I, Zn–I–Zn and I–Ni–I, with contours a quarter of a decade apart. Atoms within 0.35 Å of a plane are labelled.

The electron localisation function, ELF, is near 1 where electrons pair, 0.5 in a uniform gas, and near 0 between closed shells. It was found from the smooth valence orbitals, as the mean of the two spins', on a grid of 24×42×126 points, so it is only qualitative near a nucleus, and means nothing inside the cores. These are its values along the same lines.

| Share | Zn–I | Ni–I | Fe–I |
| --- | --- | --- | --- |
| 0.25 | 0.13 | 0.17 | 0.35 |
| 0.30 | 0.18 | 0.10 | 0.16 |
| 0.35 | 0.19 | 0.08 | 0.12 |
| 0.40 | 0.24 | 0.18 | 0.23 |
| 0.45 | 0.46 | 0.44 | 0.47 |
| 0.50 | 0.70 | 0.69 | 0.68 |
| 0.55 | 0.82 | 0.83 | 0.82 |
| 0.60 | 0.86 | 0.88 | 0.87 |
| 0.65 | 0.86 | 0.89 | 0.89 |
| 0.70 | 0.84 | 0.88 | 0.87 |
| 0.75 | 0.79 | 0.85 | 0.84 |

| Pair | Mean ELF where the density is least |
| --- | --- |
| Zn–I | 0.35 |
| Ni–I | 0.22 |
| Fe–I | 0.27 |

Its maxima above 0.6 that lie over 0.45 Å from every nucleus mark bonding pairs, lone pairs, or the closed outer shell of an anion or a cation. One this close to a heavy atom can lie inside its core. In a void with almost no density the function is unreliable. Those over 0.5 Å beyond the nearest atom's covalent radius aren't listed. This is the highest beside each site.

| Nearest site | ELF | Fractional position | Distance (Å) | Next nearest | Its distance (Å) |
| --- | --- | --- | --- | --- | --- |
| I3 | 0.92 | 0.125 0.905 0.444 | 0.97 | Zn1 | 3.01 |
| I10 | 0.92 | 0.417 0.238 0.421 | 0.95 | Zn1 | 3.01 |
| I8 | 0.92 | 0.042 0.833 0.595 | 0.98 | Zn2 | 3.01 |
| I9 | 0.92 | 0.750 0.500 0.619 | 0.93 | Zn2 | 2.98 |
| I4 | 0.92 | 0.875 0.810 0.976 | 1.01 | Ni2 | 3.37 |
| I5 | 0.92 | 0.333 0.310 0.976 | 1.01 | Ni1 | 3.35 |
| I11 | 0.92 | 0.958 0.262 0.730 | 1.04 | Ni1 | 3.42 |
| I6 | 0.92 | 0.500 0.738 0.730 | 1.06 | I8 | 3.28 |
| I12 | 0.91 | 0.167 0.190 0.302 | 0.96 | Fe2 | 3.32 |
| I2 | 0.91 | 0.333 0.571 0.056 | 0.93 | Fe2 | 3.30 |
| I1 | 0.91 | 0.708 0.667 0.302 | 0.93 | Fe1 | 3.36 |
| I7 | 0.91 | 0.792 0.071 0.056 | 0.94 | Fe1 | 3.31 |
| Fe1 | 0.68 | 0.167 0.857 0.167 | 0.47 | I7 | 2.55 |
| Fe2 | 0.68 | 0.667 0.405 0.190 | 0.46 | I1 | 2.54 |

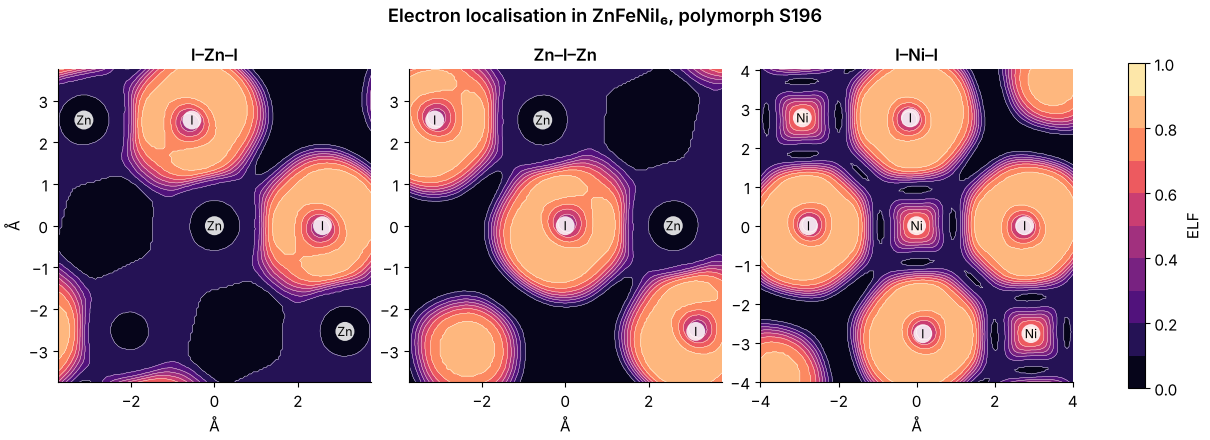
The electron localisation function of the valence electrons in planes through I–Zn–I, Zn–I–Zn and I–Ni–I. Atoms within 0.35 Å of a plane are labelled, and values inside their cores mean nothing. Any specks or ragged edges where the density is low are numerical noise.

VASP averages an electron's electrostatic energy in the smooth density over a small sphere round each nucleus. Between atoms of one element, a lower energy tends to bind the core electrons more tightly. It isn't a core level, which also feels exchange and correlation, and the true shape of the atom's own shells inside its sphere. So calculated core levels can split by more or less. These are VASP's values in eV, with the atoms in order of atomic number.

```
 average (electrostatic) potential at core
       1 -92.8038       2 -92.8439       3 -90.6757       4 -90.6968       5 -70.3202
       6 -70.3213       7 -96.9247       8 -96.9972       9 -96.9236      10 -97.0448
      11 -97.0446      12 -97.0501      13 -96.9293      14 -96.9337      15 -96.8186
      16 -96.8126      17 -97.0337      18 -96.9864
```

| Site | Energy at the core (eV) | Below the element's mean (eV) | Madelung potential of the Bader charges (V) | Of the nominal charges (V) |
| --- | --- | --- | --- | --- |
| Zn1 | -70.320 | 0.00 | -5.43 | -13.08 |
| Zn2 | -70.321 | 0.00 | -5.41 | -13.06 |
| Fe1 | -92.804 | -0.02 | -6.47 | -12.97 |
| Fe2 | -92.844 | +0.02 | -6.50 | -13.00 |
| Ni1 | -90.676 | -0.01 | -5.93 | -14.21 |
| Ni2 | -90.697 | +0.01 | -5.88 | -14.06 |
| I1 | -96.925 | -0.03 | +5.47 | +9.65 |
| I2 | -96.997 | +0.04 | +5.38 | +9.41 |
| I3 | -96.924 | -0.03 | +3.13 | +8.54 |
| I4 | -97.045 | +0.09 | +3.56 | +9.21 |
| I5 | -97.045 | +0.09 | +3.55 | +9.22 |
| I6 | -97.050 | +0.09 | +3.46 | +9.02 |
| I7 | -96.929 | -0.03 | +5.37 | +9.40 |
| I8 | -96.934 | -0.02 | +3.12 | +8.54 |
| I9 | -96.819 | -0.14 | +3.36 | +9.04 |
| I10 | -96.813 | -0.15 | +3.36 | +9.03 |
| I11 | -97.034 | +0.08 | +3.61 | +9.37 |
| I12 | -96.986 | +0.03 | +5.26 | +9.13 |

The Madelung potentials are Ewald sums over point charges at the other nuclei. A higher one binds electrons more tightly, but it leaves out the atom's own charge and the shapes of its neighbours, so it need not follow small shifts. Their energy, E = ½ Σ qV, is -1.50 eV per atom with the Bader charges and -7.51 with the nominal ones.

## Thermal expansion and heat capacity of polymorph S196

The phonons here are calculated in the learned interatomic potential that was used for the structure search.

A harmonic crystal doesn't expand. A real one does because its frequencies change with strain, so that straining it can lower the phonons' free energy at the cost of some elastic energy. Two routes are taken. The first expands to first order about the static structure, which gives every direction. The second finds the least of the free energy over several volumes, which also gives the bulk modulus against temperature, but it keeps the static shape of the cell at each volume. Neither includes the change of frequency that the phonons' own amplitudes bring.

### Polymorph S196

The structure (P1, 18 atoms) was taken from DFT and relaxed again in the learned potential, since phonons need a structure at rest in the forces that are used. Its volume went from 32.342 to 31.801 Å³ per atom, a change of −1.7%, and the furthest that an atom moved within the cell was 0.044 Å. The conventional cell is then a = 4.022, b = 7.010 and c = 20.648 Å, with α = 81.1°, β = 84.4° and γ = 90.0°.

The force constants come from moving each of the 18 atoms of the primitive cell by ±0.02 Å along three axes, in a supercell of 216 atoms whose shortest repeat is 18.5 Å. On a mesh of 20×12×4 wave vectors, which avoids Γ, the frequencies reach 6.88 THz and average 3.12 THz. The lowest is 0.12 THz, so none is imaginary.

The mesh's modes are spread as follows, per atom of the crystal. Each mode is divided among the elements by their shares of its kinetic energy.

| Frequency (THz) | All | Fe | Ni | Zn | I |
| --- | --- | --- | --- | --- | --- |
| 0.00 to 0.23 | 0.0014 | 0.0001 | 0.0001 | 0.0001 | 0.0011 |
| 0.23 to 0.46 | 0.0098 | 0.0006 | 0.0005 | 0.0008 | 0.0079 |
| 0.46 to 0.69 | 0.0318 | 0.0016 | 0.0012 | 0.0035 | 0.0255 |
| 0.69 to 0.92 | 0.0694 | 0.0028 | 0.0020 | 0.0104 | 0.0542 |
| 0.92 to 1.15 | 0.1122 | 0.0048 | 0.0040 | 0.0128 | 0.0906 |
| 1.15 to 1.38 | 0.1237 | 0.0058 | 0.0038 | 0.0110 | 0.1031 |
| 1.38 to 1.61 | 0.1459 | 0.0075 | 0.0044 | 0.0140 | 0.1201 |
| 1.61 to 1.83 | 0.1653 | 0.0116 | 0.0052 | 0.0158 | 0.1327 |
| 1.83 to 2.06 | 0.1765 | 0.0121 | 0.0059 | 0.0143 | 0.1442 |
| 2.06 to 2.29 | 0.2479 | 0.0101 | 0.0063 | 0.0137 | 0.2177 |
| 2.29 to 2.52 | 0.2648 | 0.0093 | 0.0059 | 0.0062 | 0.2434 |
| 2.52 to 2.75 | 0.1231 | 0.0067 | 0.0036 | 0.0040 | 0.1089 |
| 2.75 to 2.98 | 0.1021 | 0.0077 | 0.0022 | 0.0002 | 0.0920 |
| 2.98 to 3.21 | 0.0528 | 0.0002 | 0.0046 | 0.0000 | 0.0480 |
| 3.21 to 3.44 | 0.1444 | 0.0009 | 0.0037 | 0.0000 | 0.1398 |
| 3.44 to 3.67 | 0.1306 | 0.0002 | 0.0006 | 0.0002 | 0.1295 |
| 3.67 to 3.90 | 0.0398 | 0.0000 | 0.0001 | 0.0019 | 0.0378 |
| 3.90 to 4.13 | 0.2566 | 0.0833 | 0.0773 | 0.0031 | 0.0929 |
| 4.13 to 4.36 | 0.1466 | 0.0407 | 0.0612 | 0.0015 | 0.0432 |
| 4.36 to 4.59 | 0.0718 | 0.0232 | 0.0346 | 0.0001 | 0.0139 |
| 4.59 to 4.82 | 0.1087 | 0.0159 | 0.0284 | 0.0310 | 0.0334 |
| 4.82 to 5.04 | 0.0868 | 0.0192 | 0.0506 | 0.0026 | 0.0144 |
| 5.04 to 5.27 | 0.1007 | 0.0377 | 0.0259 | 0.0151 | 0.0221 |
| 5.27 to 5.50 | 0.0612 | 0.0273 | 0.0007 | 0.0172 | 0.0160 |
| 5.50 to 5.73 | 0.0630 | 0.0032 | 0.0001 | 0.0385 | 0.0210 |
| 5.73 to 5.96 | 0.0694 | 0.0003 | 0.0002 | 0.0476 | 0.0213 |
| 5.96 to 6.19 | 0.0244 | 0.0001 | 0.0001 | 0.0168 | 0.0074 |
| 6.19 to 6.42 | 0.0145 | 0.0001 | 0.0000 | 0.0106 | 0.0037 |
| 6.42 to 6.65 | 0.0389 | 0.0000 | 0.0000 | 0.0281 | 0.0107 |
| 6.65 to 6.88 | 0.0157 | 0.0000 | 0.0000 | 0.0121 | 0.0036 |

#### Heat capacity and entropy

With x = hν/kT, a mode adds k·x²eˣ/(eˣ − 1)² to the heat capacity, k[x/(eˣ − 1) − ln(1 − e⁻ˣ)] to the entropy, and hν/2 + kT ln(1 − e⁻ˣ) to the free energy. These are averaged over the mesh, and given per atom. The mean square frequency is 11.97 THz², which corresponds to a Debye temperature of (h/k)·√(5⟨ν²⟩/3) = 214 K.

| T (K) | Free energy (meV) | Energy (meV) | Entropy (k) | Cv (k) | Cv (J/(g K)) |
| --- | --- | --- | --- | --- | --- |
| 0 | 19.36 | 19.36 | 0.0000 | 0.0000 | 0.0000 |
| 30 | 18.99 | 20.17 | 0.4551 | 0.8732 | 0.0694 |
| 40 | 18.47 | 21.10 | 0.7610 | 1.2625 | 0.1004 |
| 50 | 17.68 | 22.33 | 1.0789 | 1.5880 | 0.1262 |
| 75 | 14.52 | 26.40 | 1.8385 | 2.1408 | 0.1702 |
| 100 | 9.83 | 31.38 | 2.5001 | 2.4443 | 0.1943 |
| 125 | 3.82 | 36.84 | 3.0659 | 2.6177 | 0.2081 |
| 150 | −3.32 | 42.61 | 3.5532 | 2.7232 | 0.2165 |
| 200 | −20.43 | 54.62 | 4.3544 | 2.8374 | 0.2256 |
| 250 | −40.62 | 66.98 | 4.9943 | 2.8938 | 0.2300 |
| 300 | −63.31 | 79.52 | 5.5249 | 2.9254 | 0.2325 |
| 350 | −88.12 | 92.17 | 5.9774 | 2.9448 | 0.2341 |
| 400 | −114.74 | 104.89 | 6.3716 | 2.9575 | 0.2351 |
| 450 | −142.96 | 117.65 | 6.7204 | 2.9664 | 0.2358 |
| 500 | −172.60 | 130.44 | 7.0333 | 2.9727 | 0.2363 |
| 600 | −235.61 | 156.10 | 7.5761 | 2.9810 | 0.2370 |
| 700 | −302.93 | 181.81 | 8.0360 | 2.9860 | 0.2374 |
| 800 | −373.94 | 207.56 | 8.4350 | 2.9893 | 0.2376 |
| 900 | −448.17 | 233.33 | 8.7872 | 2.9915 | 0.2378 |
| 1000 | −525.28 | 259.11 | 9.1025 | 2.9931 | 0.2379 |

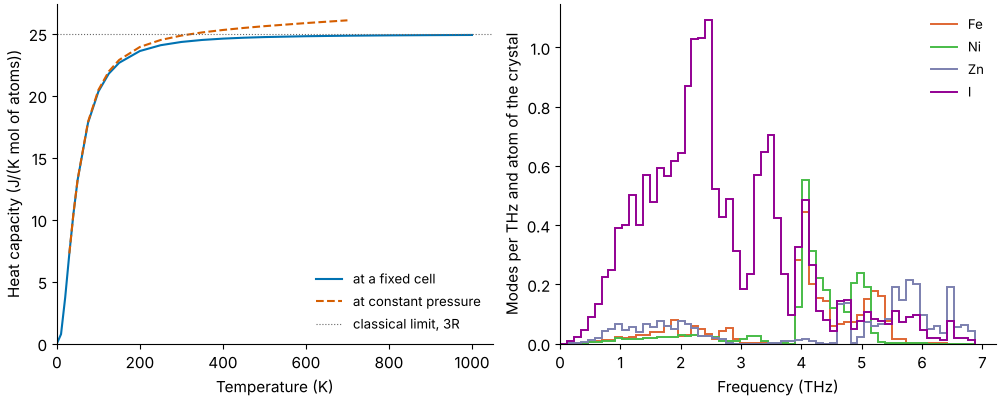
The lattice's heat capacity in S196 (left), and the density of the phonons from which it comes, divided among the elements by their shares of each mode's kinetic energy (right). The curve at constant pressure ends before the strain from warming passes 1.7% in the mean or 3% in one direction.

#### Stiffness

The cell was strained by ±0.6% in each of the six Voigt directions, with shears as engineering strains, and its atoms were relaxed each time. x, y and z are the Cartesian axes in which the conventional cell's unit vectors are a = (1.000, 0.000, 0.000), b = (0.000, −1.000, 0.002), c = (0.098, −0.156, −0.983). Stresses are in GPa, and positive in tension.

| Strain | xx | yy | zz | yz | xz | xy | Energy (meV/atom) | Largest shift (Å) |
| --- | --- | --- | --- | --- | --- | --- | --- | --- |
| +xx | 0.355 | 0.112 | 0.038 | −0.005 | 0.000 | 0.000 | 0.213 | 0.016 |
| −xx | −0.372 | −0.114 | −0.039 | 0.005 | 0.000 | 0.000 | 0.220 | 0.016 |
| +yy | 0.110 | 0.328 | 0.042 | −0.002 | 0.000 | 0.000 | 0.197 | 0.015 |
| −yy | −0.116 | −0.343 | −0.044 | 0.001 | 0.000 | 0.000 | 0.203 | 0.016 |
| +zz | 0.036 | 0.041 | 0.132 | −0.003 | 0.000 | 0.000 | 0.080 | 0.017 |
| −zz | −0.041 | −0.045 | −0.146 | 0.003 | 0.000 | 0.000 | 0.086 | 0.016 |
| +yz | −0.006 | −0.001 | −0.005 | 0.037 | 0.000 | 0.000 | 0.022 | 0.011 |
| −yz | 0.005 | 0.001 | 0.002 | −0.037 | 0.000 | 0.000 | 0.022 | 0.012 |
| +xz | 0.000 | 0.000 | −0.001 | 0.000 | 0.035 | −0.004 | 0.021 | 0.012 |
| −xz | 0.000 | 0.000 | −0.001 | 0.000 | −0.035 | 0.004 | 0.021 | 0.012 |
| +xy | 0.000 | −0.002 | 0.000 | 0.000 | −0.004 | 0.104 | 0.062 | 0.016 |
| −xy | 0.000 | −0.002 | 0.000 | 0.000 | 0.004 | −0.104 | 0.062 | 0.016 |

Each column of the stiffness is the difference between two such stresses over 0.012. So C₁₁ = (0.355 − (−0.372))/0.012 = 60.6 GPa. Making the matrix symmetric and giving it the relaxed structure's symmetry changes no entry by more than 0.1 GPa.

| C (GPa) | xx | yy | zz | yz | xz | xy |
| --- | --- | --- | --- | --- | --- | --- |
| xx | 60.6 | 18.8 | 6.4 | −0.8 | 0.0 | 0.0 |
| yy | 18.8 | 55.9 | 7.1 | −0.2 | 0.0 | 0.0 |
| zz | 6.4 | 7.1 | 23.2 | −0.5 | 0.0 | 0.0 |
| yz | −0.8 | −0.2 | −0.5 | 6.1 | 0.0 | 0.0 |
| xz | 0.0 | 0.0 | 0.0 | 0.0 | 5.9 | −0.7 |
| xy | 0.0 | 0.0 | 0.0 | 0.0 | −0.7 | 17.3 |

Its least eigenvalue is 5.8 GPa, so it resists every strain. Its inverse is the compliance S, and one over the sum of S's upper left nine entries is the static bulk modulus under even pressure, 17.5 GPa.

#### Grüneisen parameters

The force constants were calculated again in each of the twelve strained cells. A mode with eigenvector e and angular frequency ω then has γᵢ = −⟨e|∂D/∂εᵢ|e⟩/(2ω²) = −∂ln ω/∂εᵢ, where D is the dynamical matrix, and its volume parameter is the mean of γ along x, y and z. The optical modes at Γ are these. Each tensor is given the relaxed structure's symmetry, since a supercell can have less. Modes within 0.005 THz share their mean. No separate long-range electric term is added to the phonons, so the splitting of longitudinal from transverse optical modes is missing at Γ and rough near it.

| Mode | THz | Mostly | γ xx | γ yy | γ zz | γ volume |
| --- | --- | --- | --- | --- | --- | --- |
| 4 | 0.43 | I 80% | 1.59 | 1.95 | 7.63 | 3.72 |
| 5 | 0.43 | I 81% | 1.59 | 1.95 | 7.63 | 3.72 |
| 6 | 0.47 | I 80% | 1.09 | 2.44 | 7.30 | 3.61 |
| 7 | 0.47 | I 80% | 1.69 | 0.77 | 7.60 | 3.36 |
| 8 | 0.79 | I 74% | −1.34 | −0.20 | 0.38 | −0.39 |
| 9 | 0.84 | I 83% | 2.52 | 0.89 | 9.58 | 4.33 |
| 10 | 0.90 | I 78% | 2.19 | 2.57 | 8.48 | 4.41 |
| 11 | 1.01 | I 82% | 1.82 | 1.13 | 6.73 | 3.23 |
| 12 | 1.10 | I 87% | 0.06 | 3.91 | 0.60 | 1.52 |
| 13 | 1.56 | I 82% | −0.12 | 1.44 | 0.09 | 0.47 |
| 14 | 1.72 | I 86% | 0.39 | 0.96 | 0.46 | 0.61 |
| 15 | 1.74 | I 82% | 0.37 | 0.51 | 0.75 | 0.54 |
| 16 | 1.85 | I 75% | −0.21 | −0.21 | 0.15 | −0.09 |
| 17 | 1.90 | I 74% | 0.51 | 1.28 | 0.53 | 0.78 |
| 18 | 2.02 | I 100% | 1.79 | 2.96 | 0.57 | 1.77 |
| 19 | 2.06 | I 99% | 0.27 | 1.21 | 0.91 | 0.80 |
| 20 | 2.07 | I 100% | 1.12 | 0.55 | 0.86 | 0.84 |
| 21 | 2.09 | I 77% | 0.59 | 1.59 | 1.09 | 1.09 |
| 22 | 2.13 | I 99% | 2.60 | 2.22 | 1.02 | 1.95 |
| 23 | 2.21 | I 82% | 0.62 | 1.55 | 0.63 | 0.93 |
| 24 | 2.23 | I 100% | −0.08 | 2.10 | 1.08 | 1.04 |
| 25 | 2.27 | I 97% | 1.56 | 0.17 | 1.01 | 0.91 |
| 26 | 2.31 | I 85% | −0.12 | 0.40 | 0.67 | 0.32 |
| 27 | 2.39 | I 99% | 0.11 | 2.83 | 1.08 | 1.34 |
| 28 | 2.51 | I 99% | 0.44 | 2.02 | 1.18 | 1.21 |
| 29 | 2.70 | I 68% | −0.01 | −0.30 | 0.44 | 0.04 |
| 30 | 3.35 | I 90% | 0.47 | 0.05 | 0.50 | 0.34 |
| 31 | 3.44 | I 100% | 0.61 | 0.63 | 0.65 | 0.63 |
| 32 | 3.51 | I 100% | 0.83 | 1.60 | 0.34 | 0.92 |
| 33 | 3.58 | I 100% | 0.77 | 1.53 | 0.48 | 0.93 |
| 34 | 3.69 | I 100% | 0.64 | 0.71 | 0.75 | 0.70 |
| 35 | 3.79 | I 99% | 1.01 | 1.24 | 0.47 | 0.91 |
| 36 | 3.99 | Ni 76% | −0.25 | 5.18 | 0.51 | 1.81 |
| 37 | 4.01 | Fe 73% | 0.38 | 2.99 | 0.59 | 1.32 |
| 38 | 4.05 | Fe 73% | 2.50 | 0.93 | 0.68 | 1.37 |
| 39 | 4.08 | I 88% | 1.21 | 1.64 | 0.54 | 1.13 |
| 40 | 4.08 | Fe 79% | 1.21 | 1.64 | 0.54 | 1.13 |
| 41 | 4.08 | Fe 56% | 1.21 | 1.64 | 0.54 | 1.13 |
| 42 | 4.13 | Ni 79% | 4.57 | 0.48 | 0.56 | 1.87 |
| 43 | 4.19 | Ni 80% | −0.01 | 4.55 | 0.47 | 1.67 |
| 44 | 4.30 | Ni 80% | 4.17 | 0.24 | 0.54 | 1.65 |
| 45 | 4.76 | Zn 51% | 0.79 | 1.64 | 0.28 | 0.90 |
| 46 | 5.06 | Zn 61% | 0.78 | 1.04 | 0.45 | 0.76 |
| 47 | 5.12 | Zn 61% | 0.78 | 1.07 | 0.48 | 0.78 |
| 48 | 5.13 | Ni 89% | 1.55 | 0.97 | 0.21 | 0.91 |
| 49 | 5.28 | Ni 79% | 1.26 | 0.94 | 0.11 | 0.77 |
| 50 | 5.47 | Fe 85% | 1.33 | 0.27 | 0.29 | 0.63 |
| 51 | 5.69 | Zn 70% | 0.44 | −0.08 | 0.11 | 0.16 |
| 52 | 5.74 | Fe 78% | 1.27 | 1.10 | 0.00 | 0.79 |
| 53 | 6.47 | Zn 72% | 1.07 | 1.02 | 0.16 | 0.75 |
| 54 | 6.67 | Zn 78% | 1.05 | 0.35 | 0.26 | 0.55 |

Over the whole mesh, with the branches numbered by frequency at each wave vector:

| Branch | Range (THz) | Mean γ | Its standard deviation | Heat capacity at 300 K (k) | Mostly |
| --- | --- | --- | --- | --- | --- |
| 1 | 0.12 to 1.02 | 1.86 | 0.79 | 0.999 | I 75% |
| 2 | 0.17 to 1.30 | 1.45 | 0.51 | 0.998 | I 85% |
| 3 | 0.28 to 1.55 | 1.52 | 0.60 | 0.997 | I 80% |
| 4 | 0.38 to 1.62 | 1.72 | 0.57 | 0.997 | I 83% |
| 5 | 0.41 to 1.69 | 1.55 | 0.68 | 0.997 | I 80% |
| 6 | 0.51 to 1.76 | 1.53 | 0.72 | 0.996 | I 81% |
| 7 | 0.55 to 1.82 | 1.42 | 0.61 | 0.996 | I 82% |
| 8 | 0.60 to 1.90 | 1.31 | 0.63 | 0.995 | I 83% |
| 9 | 0.82 to 2.02 | 1.24 | 0.52 | 0.995 | I 81% |
| 10 | 0.91 to 2.07 | 1.30 | 0.66 | 0.994 | I 81% |
| 11 | 1.01 to 2.17 | 1.28 | 0.59 | 0.994 | I 82% |
| 12 | 1.10 to 2.21 | 1.08 | 0.46 | 0.993 | I 80% |
| 13 | 1.39 to 2.25 | 0.82 | 0.34 | 0.992 | I 82% |
| 14 | 1.50 to 2.28 | 1.02 | 0.33 | 0.992 | I 85% |
| 15 | 1.61 to 2.32 | 1.07 | 0.33 | 0.991 | I 85% |
| 16 | 1.63 to 2.35 | 1.08 | 0.35 | 0.991 | I 86% |
| 17 | 1.67 to 2.39 | 1.06 | 0.37 | 0.991 | I 85% |
| 18 | 1.69 to 2.44 | 1.10 | 0.29 | 0.990 | I 86% |
| 19 | 1.93 to 2.49 | 1.11 | 0.35 | 0.990 | I 87% |
| 20 | 2.06 to 2.51 | 1.03 | 0.27 | 0.989 | I 86% |
| 21 | 2.08 to 2.55 | 1.11 | 0.28 | 0.989 | I 91% |
| 22 | 2.11 to 2.57 | 1.12 | 0.29 | 0.988 | I 92% |
| 23 | 2.16 to 2.65 | 1.06 | 0.26 | 0.988 | I 92% |
| 24 | 2.22 to 2.68 | 1.05 | 0.28 | 0.987 | I 91% |
| 25 | 2.28 to 2.79 | 0.99 | 0.28 | 0.986 | I 91% |
| 26 | 2.32 to 2.86 | 0.78 | 0.20 | 0.985 | I 91% |
| 27 | 2.41 to 2.94 | 0.77 | 0.21 | 0.984 | I 91% |
| 28 | 2.50 to 3.05 | 0.78 | 0.22 | 0.983 | I 91% |
| 29 | 2.70 to 3.33 | 0.60 | 0.20 | 0.981 | I 89% |
| 30 | 3.01 to 3.35 | 0.53 | 0.15 | 0.978 | I 91% |
| 31 | 3.29 to 3.51 | 0.68 | 0.11 | 0.976 | I 99% |
| 32 | 3.30 to 3.51 | 0.82 | 0.10 | 0.976 | I 99% |
| 33 | 3.35 to 3.58 | 0.80 | 0.11 | 0.974 | I 99% |
| 34 | 3.50 to 3.68 | 0.69 | 0.09 | 0.973 | I 99% |
| 35 | 3.59 to 3.93 | 0.68 | 0.10 | 0.971 | I 95% |
| 36 | 3.93 to 4.04 | 1.43 | 0.33 | 0.967 | Fe 49% |
| 37 | 3.97 to 4.06 | 1.34 | 0.43 | 0.966 | I 41% |
| 38 | 4.00 to 4.10 | 1.42 | 0.31 | 0.966 | Fe 41% |
| 39 | 4.03 to 4.13 | 1.52 | 0.31 | 0.965 | Ni 37% |
| 40 | 4.06 to 4.21 | 1.49 | 0.39 | 0.965 | Ni 47% |
| 41 | 4.11 to 4.46 | 1.35 | 0.26 | 0.962 | Fe 47% |
| 42 | 4.13 to 4.54 | 1.40 | 0.20 | 0.961 | Ni 55% |
| 43 | 4.16 to 4.68 | 1.25 | 0.24 | 0.959 | Ni 49% |
| 44 | 4.22 to 4.75 | 1.13 | 0.29 | 0.958 | Ni 41% |
| 45 | 4.54 to 4.85 | 0.89 | 0.15 | 0.954 | Zn 36% |
| 46 | 4.62 to 5.09 | 0.98 | 0.12 | 0.951 | Ni 64% |
| 47 | 4.71 to 5.13 | 0.91 | 0.09 | 0.949 | Ni 56% |
| 48 | 4.85 to 5.40 | 0.80 | 0.11 | 0.947 | Fe 46% |
| 49 | 5.00 to 5.42 | 0.70 | 0.07 | 0.944 | Fe 58% |
| 50 | 5.17 to 5.57 | 0.64 | 0.13 | 0.940 | Zn 48% |
| 51 | 5.27 to 5.73 | 0.62 | 0.12 | 0.937 | Zn 52% |
| 52 | 5.68 to 5.99 | 0.53 | 0.17 | 0.930 | Zn 69% |
| 53 | 5.80 to 6.45 | 0.67 | 0.14 | 0.926 | Zn 69% |
| 54 | 6.41 to 6.88 | 0.63 | 0.07 | 0.913 | Zn 73% |

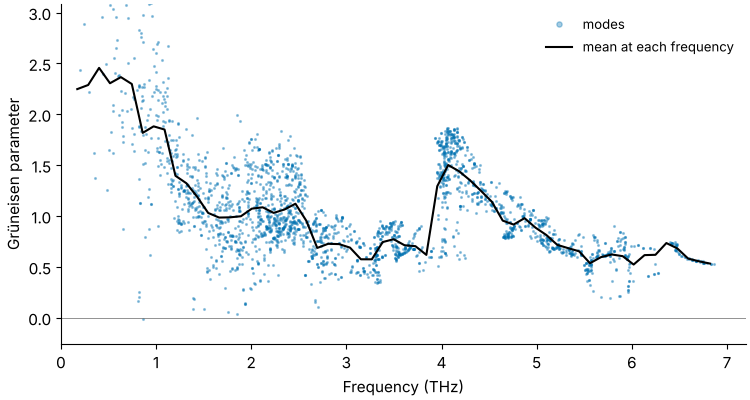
The volume Grüneisen parameters of 2,500 modes of S196 picked at random from the mesh, of which 16 lie outside the plot. A positive one softens as the crystal swells. Modes with a negative one hold 0.0% of the heat capacity at 300 K.

#### Expansion to first order

Warming at a fixed cell builds up a thermal pressure, positive in compression, whose slope with temperature is Σ c·γᵢ/V over the modes, where c is a mode's heat capacity. Letting the cell yield turns that into α = S·Σ c·γ/V. At 300 K, Cv = 2.9254 k per atom and V = 31.801 Å³ per atom, so Cv/V = 1.2701 MPa/K.

| Direction | γ, weighted by heat capacity | Thermal pressure's slope (MPa/K) | α (10⁻⁶/K) |
| --- | --- | --- | --- |
| xx | 1.160 | 1.473 | 15.02 |
| yy | 1.222 | 1.552 | 18.13 |
| zz | 0.835 | 1.061 | 36.35 |
| yz | 0.041 | 0.052 | 14.45 |
| xz | 0.000 | 0.000 | −0.02 |
| xy | 0.000 | 0.000 | −0.01 |

The first three add up to a volume coefficient of 69.5×10⁻⁶/K, and the shears are engineering strains. The tensor's principal values are 15.0, 15.6, 38.9×10⁻⁶/K. Zero-point motion alone swells the static cell by 0.43% in volume. The heat capacity at constant pressure adds T·V·α·C·α, which is 0.0619 k per atom at 300 K.

| T (K) | γ = αBV/Cv | α along a (10⁻⁶/K) | along b | along c | α volume | Volume over the static one (%) | Cp (J/(K mol of atoms)) |
| --- | --- | --- | --- | --- | --- | --- | --- |
| 30 | 1.383 | 3.09 | 4.69 | 23.08 | 29.89 | 0.467 | 7.270 |
| 40 | 1.230 | 5.18 | 7.22 | 27.21 | 38.42 | 0.501 | 10.517 |
| 50 | 1.146 | 7.01 | 9.39 | 29.97 | 45.05 | 0.543 | 13.238 |
| 75 | 1.050 | 10.26 | 13.08 | 33.75 | 55.61 | 0.670 | 17.880 |
| 100 | 1.011 | 12.08 | 15.06 | 35.49 | 61.12 | 0.817 | 20.453 |
| 125 | 0.991 | 13.13 | 16.18 | 36.41 | 64.19 | 0.974 | 21.946 |
| 150 | 0.980 | 13.78 | 16.85 | 36.94 | 66.03 | 1.137 | 22.873 |
| 200 | 0.969 | 14.48 | 17.56 | 37.50 | 68.00 | 1.473 | 23.919 |
| 250 | 0.963 | 14.82 | 17.91 | 37.77 | 68.96 | 1.815 | 24.482 |
| 300 | 0.960 | 15.02 | 18.11 | 37.92 | 69.50 | 2.161 | 24.838 |
| 350 | 0.958 | 15.13 | 18.23 | 38.01 | 69.83 | 2.510 | 25.091 |
| 400 | 0.957 | 15.21 | 18.31 | 38.07 | 70.05 | 2.860 | 25.288 |
| 450 | 0.956 | 15.27 | 18.36 | 38.11 | 70.20 | 3.210 | 25.452 |
| 500 | 0.956 | 15.31 | 18.40 | 38.14 | 70.30 | 3.561 | 25.595 |
| 600 | 0.955 | 15.36 | 18.45 | 38.18 | 70.44 | 4.265 | 25.845 |
| 700 | 0.955 | 15.39 | 18.48 | 38.20 | 70.53 | 4.970 | 26.066 |

Under 30 K the mesh is too coarse for the few modes that count. By 800 K the strain from warming has passed 1.7% in the mean or 3% in one direction, and a theory of first order gives no value.

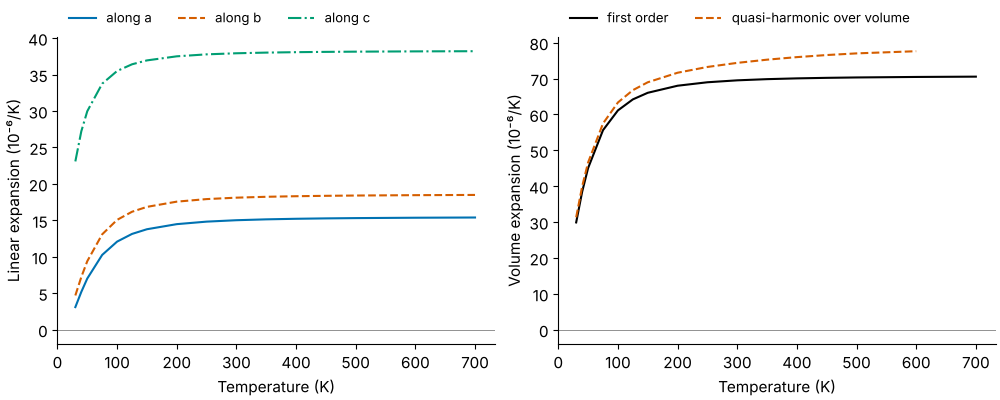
The coefficients of thermal expansion of S196, along the conventional cell's axes to first order (left) and of its volume (right). The first-order curves end before the strain from warming passes 1.7% in the mean or 3% in one direction. The quasi-harmonic curve ends where its least free energy leaves the volumes in the fit, or at 1,000 K.

#### The quasi-harmonic approximation over volume

At each of these volumes the cell's shape and the atoms were relaxed in the static potential, and the phonons were calculated again. Energies are in meV per atom, the static one being measured from the static minimum.

| Change (%) | Volume (Å³/atom) | Static energy | Static pressure (GPa) | Lowest mode (THz) | Mean (THz) | Phonons' free energy at 0 K | 300 K | 600 K | 900 K | In the fit |
| --- | --- | --- | --- | --- | --- | --- | --- | --- | --- | --- |
| −3.5 | 30.688 | 2.44 | 0.747 | 0.14 | 3.217 | 19.96 | −60.48 | −230.04 | −439.84 | yes |
| −2.0 | 31.165 | 0.75 | 0.393 | 0.13 | 3.173 | 19.68 | −61.75 | −232.53 | −443.56 | yes |
| −1.0 | 31.483 | 0.18 | 0.186 | 0.13 | 3.146 | 19.52 | −62.55 | −234.12 | −445.94 | yes |
| 0.0 | 31.801 | 0.00 | 0.000 | 0.12 | 3.121 | 19.36 | −63.31 | −235.61 | −448.17 | yes |
| 1.0 | 32.119 | 0.17 | −0.165 | 0.11 | 3.098 | 19.22 | −64.06 | −237.10 | −450.40 | yes |
| 2.0 | 32.437 | 0.64 | −0.310 | 0.11 | 3.077 | 19.09 | −64.77 | −238.49 | −452.48 | yes |
| 3.5 | 32.914 | 1.84 | −0.489 | 0.09 | 3.049 | 18.91 | −65.75 | −240.44 | −455.38 | yes |
| 5.0 | 33.391 | 3.50 | −0.618 | 0.08 | 3.027 | 18.78 | −66.68 | −242.26 | −458.11 | yes |
| 7.0 | 34.027 | 2.23 | −0.109 | 0.08 | 3.104 | 19.25 | −64.77 | −238.51 | −452.51 | no |
| 9.5 | 34.822 | 3.34 | −0.332 | 0.08 | 3.070 | 19.05 | −65.93 | −240.81 | −455.95 | no |

Modes that are imaginary or under 0.1 THz are left out of the sums, and take their entropy with them. So the fit uses the longest run of volumes round the static one in which a real lowest mode keeps a third of its frequency, the share that is left out changes by under 0.05%, the cell relaxed, and the results lie on smooth curves.

The static energy is fitted by a third-order Birch–Murnaghan curve, which gives the calculated pressures within 0.02 GPa, and the phonons' free energy by a parabola, which misses it at 300 K by at most 0.011 meV per atom. Their sum F is least at the equilibrium volume. There B = V·∂²F/∂V², α = (∂s/∂V)/B with s the entropy, and Cp = Cv + T·V·B·α².

| T (K) | Volume (Å³/atom) | B (GPa) | α volume (10⁻⁶/K) | The same to first order | Cp (J/(K mol of atoms)) |
| --- | --- | --- | --- | --- | --- |
| 0 | 31.9342 | 17.2 | 0.0 | 0.0 | 0.000 |
| 50 | 31.9728 | 16.9 | 46.6 | 45.0 | 13.292 |
| 75 | 32.0153 | 16.7 | 57.5 | 55.6 | 17.930 |
| 100 | 32.0640 | 16.5 | 63.3 | 61.1 | 20.494 |
| 125 | 32.1160 | 16.3 | 66.8 | 64.2 | 21.977 |
| 150 | 32.1708 | 16.1 | 69.0 | 66.0 | 22.896 |
| 200 | 32.2843 | 15.6 | 71.6 | 68.0 | 23.929 |
| 250 | 32.4012 | 15.2 | 73.2 | 69.0 | 24.479 |
| 300 | 32.5208 | 14.8 | 74.4 | 69.5 | 24.822 |
| 350 | 32.6431 | 14.5 | 75.3 | 69.8 | 25.061 |
| 400 | 32.7668 | 14.1 | 76.0 | 70.0 | 25.243 |
| 450 | 32.8918 | 13.7 | 76.6 | 70.2 | 25.390 |
| 500 | 33.0182 | 13.4 | 77.0 | 70.3 | 25.514 |
| 600 | 33.2750 | 12.7 | 77.6 | 70.4 | 25.713 |

By 700 K the least free energy has left the volumes in the fit, and no value is given.

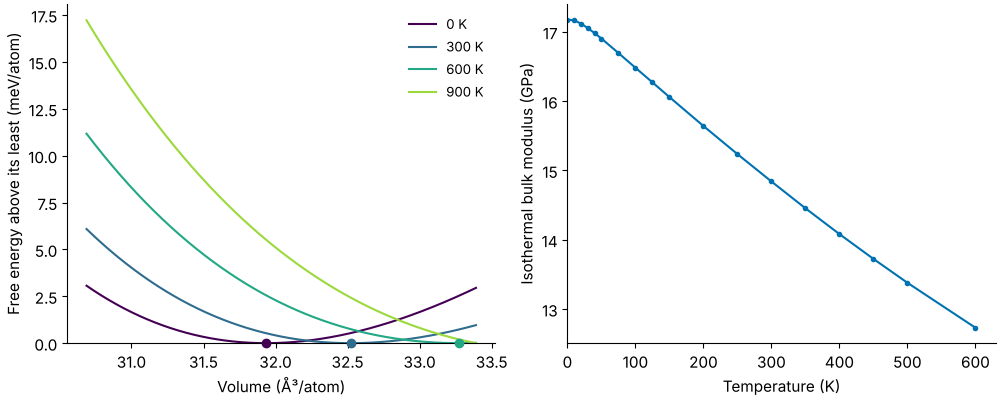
The fitted quasi-harmonic free energy of S196 against volume, each curve measured from its own lowest value, with a dot on each minimum that lies inside the range (left). The bulk modulus is the curvature at the minimum (right).

#### Error bars

The first-order calculation was repeated with a supercell of 108 atoms, a mesh of 14×8×2 and strains of ±1.0%. Its lowest mode is 0.19 THz. At 300 K the two runs give the following.

| Run | α along a (10⁻⁶/K) | along b | along c | α volume | γ = αBV/Cv | Static B (GPa) | Cp (J/(K mol of atoms)) | Entropy (J/(K mol of atoms)) |
| --- | --- | --- | --- | --- | --- | --- | --- | --- |
| Main | 15.02 | 18.11 | 37.92 | 69.50 | 0.96 | 17.55 | 24.84 | 45.94 |
| Repeated | 14.61 | 18.40 | 39.40 | 71.12 | 0.98 | 17.56 | 24.86 | 45.95 |

The fit over volume was repeated without an outer volume.

| Fit | B (GPa) | α volume (10⁻⁶/K) |
| --- | --- | --- |
| All volumes | 14.84 | 74.37 |
| Without the smallest | 14.81 | 74.55 |
| Without the largest | 15.11 | 73.06 |

The potential was tested against r²SCAN+rVV10 (with 2 of the cell's spins up and 2 down, and U = 2.20 eV on Fe and 2.30 eV on Ni, from the calculation of U) in a cell of 18 atoms of S196, at rest and with every atom moved at random by about 0.06 Å along each axis, one way and then the opposite way. The part of the forces that changes sign is harmonic, and the part that keeps its sign is anharmonic.

| Part | DFT's rms force (eV/Å) | The potential's over DFT's, by least squares | Rms miss |
| --- | --- | --- | --- |
| Harmonic | 0.3937 | 1.02 | 6% |
| Anharmonic | 0.0924 | 1.03 | 11% |

Scaling each set of constants to match DFT gives a further row. The expansion goes as the cubic constants over the square of the harmonic ones, γ as their plain ratio, B as the harmonic ones, and the entropy as −1.5R times their logarithm.

| Value | Source | Arithmetic | Change |
| --- | --- | --- | --- |
| Volume expansion, first order (10⁻⁶/K) | supercell, mesh and strain | 71.12 − 69.50 | 1.62 |
| Volume expansion, first order (10⁻⁶/K) | the two theories | 74.37 − 69.50 | 4.87 |
| Volume expansion, first order (10⁻⁶/K) | the overall force ratio to DFT | 69.50 × (1.02²/1.03 − 1) | 0.70 |
| Volume expansion, quasi-harmonic over volume (10⁻⁶/K) | the two theories | 69.50 − 74.37 | −4.87 |
| Volume expansion, quasi-harmonic over volume (10⁻⁶/K) | the fit's range | 73.06 − 74.37 | −1.31 |
| Volume expansion, quasi-harmonic over volume (10⁻⁶/K) | the overall force ratio to DFT | 74.37 × (1.02²/1.03 − 1) | 0.75 |
| Grüneisen parameter, αBV/Cv | supercell, mesh and strain | 0.98 − 0.96 | 0.02 |
| Grüneisen parameter, αBV/Cv | the two theories | 4.87 × 0.0138, which is BV/Cv in 10⁶ K | 0.07 |
| Grüneisen parameter, αBV/Cv | the overall force ratio to DFT | 0.96 × (1.02/1.03 − 1) | −0.01 |
| Cp (J/(K mol of atoms)) | supercell, mesh and strain | 24.86 − 24.84 | 0.02 |
| Cp (J/(K mol of atoms)) | the expansion's bar | 2 × 5.18/69.50 × 0.51, which is Cp − Cv | 0.08 |
| Vibrational entropy (J/(K mol of atoms)) | supercell, mesh and strain | 45.95 − 45.94 | 0.01 |
| Vibrational entropy (J/(K mol of atoms)) | the overall force ratio to DFT | 1.5R × ln 1.02 | 0.25 |
| Static bulk modulus (GPa) | supercell, mesh and strain | 17.56 − 17.55 | 0.01 |
| Static bulk modulus (GPa) | the overall force ratio to DFT | 17.55 × (1/1.02 − 1) | −0.34 |
| Bulk modulus, quasi-harmonic over volume (GPa) | the fit's range | 15.11 − 14.84 | 0.27 |
| Bulk modulus, quasi-harmonic over volume (GPa) | the overall force ratio to DFT | 14.84 × (1/1.02 − 1) | −0.29 |

A value's bar is the root of the sum of the squares of its changes, and at least one in the last place that is printed.

### The polymorph's values

| At 300 K | Value | Error bar | The bar covers |
| --- | --- | --- | --- |
| Volume expansion, first order (10⁻⁶/K) | 69.5 | ±5.2 | supercell, mesh and strain; the two theories; the overall force ratio to DFT |
| Volume expansion, quasi-harmonic over volume (10⁻⁶/K) | 74.4 | ±5.1 | the two theories; the fit's range; the overall force ratio to DFT |
| Grüneisen parameter, αBV/Cv | 0.96 | ±0.07 | supercell, mesh and strain; the two theories; the overall force ratio to DFT |
| Cp (J/(K mol of atoms)) | 24.84 | ±0.08 | supercell, mesh and strain; the expansion's bar |
| Vibrational entropy (J/(K mol of atoms)) | 45.94 | ±0.25 | supercell, mesh and strain; the overall force ratio to DFT |
| Static bulk modulus (GPa) | 17.5 | ±0.3 | supercell, mesh and strain; the overall force ratio to DFT |
| Bulk modulus, quasi-harmonic over volume (GPa) | 14.8 | ±0.4 | the fit's range; the overall force ratio to DFT |
| Cp (J/(g K)) | 0.237 | ±0.001 | supercell, mesh and strain; the expansion's bar |
| Debye temperature of the hot limit, from the mean square frequency (K) | 214 | not calculated | nothing |

The linear expansion of S196 at 300 K, to first order and in 10⁻⁶/K, is:

| Run | Along a | Along b | Along c | Least principal value | Middle | Greatest |
| --- | --- | --- | --- | --- | --- | --- |
| Main | 15.0 | 18.1 | 37.9 | 15.0 | 15.6 | 38.9 |
| Repeated with other settings | 14.6 | 18.4 | 39.4 | 14.6 | 16.4 | 40.1 |

As a test, six supercells were drawn from the harmonic phonons' own distribution of displacements, with zero-point motion. This is the rms force that the harmonic constants miss in them, as a share of the whole, at the first of 100, 300 and 600 K where it passes 40%. A large share need not shift an element's mean frequency much.

| T (K) | All atoms of S196 | Fe | Ni | Zn | I |
| --- | --- | --- | --- | --- | --- |
| 600 | 47% | 55% | 47% | 44% | 45% |

No bar covers anharmonicity beyond the quasi-harmonic level or the functional's error. The test against DFT enters only as overall ratios of the forces in a fixed cell, and strains nothing, so the potential's error can be far over these bars, most of all in the bulk modulus. The potential has no spins, so magnetic order, its heat capacity and its coupling to the lattice are left out. In S196 47% of the rms force at 600 K isn't harmonic, so its values at that temperature and above are rough. No separate long-range electric term is added to the phonons, so the splitting of longitudinal from transverse optical modes is missing at Γ and rough near it. Values above room temperature assume that the phase survives.

## Thermal conductivity of the lattice of polymorph S196

The phonons here are calculated in the learned interatomic potential that was used for the structure search.

Phonons carry heat in two ways. Each mode travels as a particle until it is scattered, which gives κ = Σ c·v·v·τ/V from its heat capacity c, group velocity v and lifetime τ. Where branches lie closer together than their widths, heat also passes between them like a wave. That second part, the coherence, comes from the terms of the Green–Kubo formula that join two different branches at one wave vector, each weighted by a Lorentzian of their difference in frequency with the sum of their widths. It is negligible in simple crystals, but its share grows with temperature, and it can dominate in large or soft cells. Both need the modes' widths, and so the cubic part of the energy.

### Polymorph S196

The structure (18 atoms in the primitive cell) is at rest in the potential, and its harmonic constants come from a supercell of 216 atoms.

#### How anharmonic it is

Six supercells were drawn at each temperature from the harmonic phonons' own distribution of displacements, with zero-point motion and without modes under 0.3 THz. The measure is the rms of the force that the harmonic constants miss, over the rms of the whole force. Perturbation theory is taken here to be rough where that passes 0.4.

| T (K) | All atoms | Fe | Ni | Zn | I |
| --- | --- | --- | --- | --- | --- |
| 100 | 0.202 | 0.237 | 0.234 | 0.190 | 0.193 |
| 300 | 0.324 | 0.368 | 0.353 | 0.313 | 0.312 |
| 600 | 0.466 | 0.551 | 0.468 | 0.442 | 0.448 |

#### Third-order force constants

Each atom of the primitive cell was moved by ±0.03 Å along each axis, together with each atom within 6.74 Å of it, in a supercell of 144 atoms. That took 24,120 supercells. From the force F on a third atom, Φ = −[F(+,+) − F(+,−) − F(−,+) + F(−,−)]/(4h²), where h is the step. The constants were kept for the 12,204 ordered sets of three atoms, the first in the primitive cell, that all lie within that range of one another. They should not depend on the order of the three, and averaging over the orders changed them by 0.68%. They should also sum to zero over any one atom, since moving the whole crystal costs nothing. The cut-off breaks that rule slightly, and restoring it changed them by 0.82%.

#### Widths

A mode decays into two others, or merges with one, at a rate given by the golden rule, and its width is that rate over 2π. The sum runs over a mesh of 270 wave vectors, of which 80 are distinct, with tetrahedra for the conservation of energy. Natural isotopes add a width that doesn't depend on temperature. Widths here are full widths in THz, and a lifetime is τ = 1/(2π × width). These are the optical modes at Γ. The rule fails for a mode that is wider than its frequency, and overstates the isotopes' width in a flat branch. No separate long-range electric term is added to the phonons, so the splitting of longitudinal from transverse optical modes is missing at Γ and rough near it.

| Mode | THz | Width at 100 K | 300 K | 600 K | From isotopes | Lifetime at 300 K (ps) |
| --- | --- | --- | --- | --- | --- | --- |
| 4 | 0.43 | 0.0022 | 0.0069 | 0.0139 | 0.0000 | 23.0 |
| 5 | 0.43 | 0.0022 | 0.0069 | 0.0139 | 0.0000 | 23.0 |
| 6 | 0.47 | 0.0035 | 0.0109 | 0.0219 | 0.0000 | 14.6 |
| 7 | 0.47 | 0.0030 | 0.0095 | 0.0190 | 0.0000 | 16.8 |
| 8 | 0.79 | 0.0035 | 0.0131 | 0.0267 | 0.0000 | 12.2 |
| 9 | 0.84 | 0.0057 | 0.0177 | 0.0355 | 0.0000 | 8.99 |
| 10 | 0.90 | 0.0045 | 0.0142 | 0.0285 | 0.0000 | 11.2 |
| 11 | 1.01 | 0.0051 | 0.0159 | 0.0319 | 0.0000 | 10.0 |
| 12 | 1.10 | 0.0090 | 0.0295 | 0.0596 | 0.0000 | 5.39 |
| 13 | 1.56 | 0.0094 | 0.0349 | 0.0713 | 0.0001 | 4.55 |
| 14 | 1.72 | 0.0095 | 0.0319 | 0.0645 | 0.0001 | 4.98 |
| 15 | 1.74 | 0.0076 | 0.0262 | 0.0531 | 0.0001 | 6.06 |
| 16 | 1.85 | 0.0051 | 0.0175 | 0.0354 | 0.0000 | 9.10 |
| 17 | 1.90 | 0.0142 | 0.0490 | 0.0995 | 0.0001 | 3.24 |
| 18 | 2.02 | 0.0177 | 0.0603 | 0.1222 | 0.0000 | 2.64 |
| 19 | 2.06 | 0.0148 | 0.0499 | 0.1010 | 0.0000 | 3.19 |
| 20 | 2.07 | 0.0143 | 0.0477 | 0.0964 | 0.0000 | 3.34 |
| 21 | 2.09 | 0.0221 | 0.0796 | 0.1624 | 0.0002 | 1.99 |
| 22 | 2.13 | 0.0123 | 0.0411 | 0.0830 | 0.0000 | 3.87 |
| 23 | 2.21 | 0.0046 | 0.0149 | 0.0301 | 0.0001 | 10.6 |
| 24 | 2.23 | 0.0089 | 0.0291 | 0.0588 | 0.0000 | 5.46 |
| 25 | 2.27 | 0.0085 | 0.0280 | 0.0564 | 0.0000 | 5.69 |
| 26 | 2.31 | 0.0043 | 0.0139 | 0.0279 | 0.0000 | 11.4 |
| 27 | 2.39 | 0.0102 | 0.0338 | 0.0683 | 0.0000 | 4.71 |
| 28 | 2.51 | 0.0171 | 0.0563 | 0.1136 | 0.0000 | 2.83 |
| 29 | 2.70 | 0.0212 | 0.0735 | 0.1492 | 0.0001 | 2.16 |
| 30 | 3.35 | 0.0061 | 0.0182 | 0.0364 | 0.0000 | 8.73 |
| 31 | 3.44 | 0.0115 | 0.0336 | 0.0670 | 0.0000 | 4.74 |
| 32 | 3.51 | 0.0318 | 0.0931 | 0.1858 | 0.0000 | 1.71 |
| 33 | 3.58 | 0.0226 | 0.0651 | 0.1297 | 0.0000 | 2.44 |
| 34 | 3.69 | 0.0107 | 0.0309 | 0.0617 | 0.0000 | 5.14 |
| 35 | 3.79 | 0.0352 | 0.1045 | 0.2089 | 0.0000 | 1.52 |
| 36 | 3.99 | 0.0472 | 0.1393 | 0.2783 | 0.0279 | 0.952 |
| 37 | 4.01 | 0.0407 | 0.1243 | 0.2490 | 0.0034 | 1.25 |
| 38 | 4.05 | 0.0456 | 0.1352 | 0.2702 | 0.0030 | 1.15 |
| 39 | 4.08 | 0.0338 | 0.1023 | 0.2049 | 0.0003 | 1.55 |
| 40 | 4.08 | 0.0509 | 0.1559 | 0.3127 | 0.0040 | 0.995 |
| 41 | 4.08 | 0.0404 | 0.1195 | 0.2389 | 0.0030 | 1.30 |
| 42 | 4.13 | 0.0293 | 0.0891 | 0.1784 | 0.0146 | 1.53 |
| 43 | 4.19 | 0.0173 | 0.0523 | 0.1048 | 0.0079 | 2.64 |
| 44 | 4.30 | 0.0210 | 0.0635 | 0.1271 | 0.0071 | 2.26 |
| 45 | 4.76 | 0.0645 | 0.2201 | 0.4463 | 0.0080 | 0.698 |
| 46 | 5.06 | 0.0332 | 0.1043 | 0.2098 | 0.0145 | 1.34 |
| 47 | 5.12 | 0.0413 | 0.1306 | 0.2627 | 0.0293 | 0.996 |
| 48 | 5.13 | 0.0785 | 0.2190 | 0.4348 | 0.0038 | 0.714 |
| 49 | 5.28 | 0.0649 | 0.1811 | 0.3596 | 0.0004 | 0.877 |
| 50 | 5.47 | 0.0947 | 0.2604 | 0.5161 | 0.0009 | 0.609 |
| 51 | 5.69 | 0.0256 | 0.0716 | 0.1422 | 0.0042 | 2.10 |
| 52 | 5.74 | 0.1043 | 0.2837 | 0.5616 | 0.0005 | 0.560 |
| 53 | 6.47 | 0.0466 | 0.1250 | 0.2470 | 0.0536 | 0.891 |
| 54 | 6.67 | 0.1449 | 0.3831 | 0.7560 | 0.0207 | 0.394 |

Over the whole mesh at 300 K, with the branches numbered by frequency and the means weighted by heat capacity:

| Branch | Mean THz | Heat capacity (kJ/(m³ K)) | Mean speed (km/s) | Mean width (THz) | Particle conductivity (mW/(m K)) |
| --- | --- | --- | --- | --- | --- |
| 1 | 0.74 | 24.0 | 0.605 | 0.0123 | 84.2 |
| 2 | 0.98 | 24.0 | 0.800 | 0.0174 | 100.4 |
| 3 | 1.09 | 24.0 | 0.924 | 0.0169 | 86.9 |
| 4 | 1.17 | 24.0 | 0.933 | 0.0184 | 110.6 |
| 5 | 1.23 | 24.0 | 0.959 | 0.0205 | 83.4 |
| 6 | 1.30 | 24.0 | 0.971 | 0.0242 | 77.4 |
| 7 | 1.38 | 24.0 | 0.986 | 0.0241 | 87.7 |
| 8 | 1.47 | 24.0 | 1.131 | 0.0232 | 103.0 |
| 9 | 1.55 | 24.0 | 1.054 | 0.0260 | 93.0 |
| 10 | 1.62 | 24.0 | 1.068 | 0.0253 | 93.9 |
| 11 | 1.68 | 24.0 | 0.978 | 0.0265 | 73.5 |
| 12 | 1.76 | 24.0 | 1.013 | 0.0258 | 78.7 |
| 13 | 1.87 | 23.9 | 0.824 | 0.0251 | 48.7 |
| 14 | 1.94 | 23.9 | 0.925 | 0.0351 | 48.4 |
| 15 | 1.99 | 23.9 | 0.824 | 0.0343 | 37.7 |
| 16 | 2.05 | 23.9 | 0.744 | 0.0403 | 33.1 |
| 17 | 2.10 | 23.9 | 0.682 | 0.0378 | 24.8 |
| 18 | 2.16 | 23.9 | 0.687 | 0.0419 | 23.6 |
| 19 | 2.21 | 23.9 | 0.606 | 0.0442 | 19.3 |
| 20 | 2.27 | 23.9 | 0.559 | 0.0424 | 14.7 |
| 21 | 2.32 | 23.8 | 0.468 | 0.0458 | 8.5 |
| 22 | 2.37 | 23.8 | 0.487 | 0.0469 | 8.8 |
| 23 | 2.42 | 23.8 | 0.497 | 0.0459 | 8.6 |
| 24 | 2.47 | 23.8 | 0.511 | 0.0452 | 11.2 |
| 25 | 2.54 | 23.8 | 0.573 | 0.0418 | 16.4 |
| 26 | 2.65 | 23.8 | 0.595 | 0.0491 | 13.4 |
| 27 | 2.73 | 23.7 | 0.736 | 0.0519 | 23.4 |
| 28 | 2.82 | 23.7 | 0.747 | 0.0497 | 24.4 |
| 29 | 3.02 | 23.7 | 0.679 | 0.0383 | 27.8 |
| 30 | 3.20 | 23.6 | 0.524 | 0.0239 | 16.8 |
| 31 | 3.35 | 23.6 | 0.233 | 0.0615 | 1.3 |
| 32 | 3.38 | 23.5 | 0.252 | 0.0729 | 1.3 |
| 33 | 3.49 | 23.5 | 0.223 | 0.0604 | 1.3 |
| 34 | 3.57 | 23.5 | 0.167 | 0.0490 | 0.9 |
| 35 | 3.73 | 23.4 | 0.305 | 0.0946 | 1.5 |
| 36 | 3.98 | 23.3 | 0.189 | 0.1310 | 0.4 |
| 37 | 4.01 | 23.3 | 0.137 | 0.1239 | 0.3 |
| 38 | 4.04 | 23.3 | 0.158 | 0.1270 | 0.3 |
| 39 | 4.07 | 23.3 | 0.155 | 0.1304 | 0.4 |
| 40 | 4.12 | 23.3 | 0.304 | 0.1158 | 1.4 |
| 41 | 4.25 | 23.2 | 0.587 | 0.1278 | 4.7 |
| 42 | 4.30 | 23.2 | 0.612 | 0.1016 | 6.4 |
| 43 | 4.42 | 23.1 | 0.794 | 0.1247 | 8.4 |
| 44 | 4.47 | 23.1 | 0.781 | 0.1429 | 8.9 |
| 45 | 4.70 | 23.0 | 0.458 | 0.2245 | 3.0 |
| 46 | 4.87 | 22.9 | 0.682 | 0.1904 | 3.7 |
| 47 | 4.97 | 22.9 | 0.698 | 0.2065 | 3.5 |
| 48 | 5.07 | 22.8 | 0.727 | 0.2228 | 3.4 |
| 49 | 5.21 | 22.8 | 0.687 | 0.2429 | 3.1 |
| 50 | 5.42 | 22.7 | 0.541 | 0.1557 | 3.2 |
| 51 | 5.56 | 22.6 | 0.536 | 0.1374 | 4.1 |
| 52 | 5.83 | 22.4 | 0.361 | 0.1171 | 2.4 |
| 53 | 6.04 | 22.3 | 0.470 | 0.1377 | 3.4 |
| 54 | 6.57 | 22.0 | 0.353 | 0.7145 | 0.6 |

The heat capacity comes to 1.27 MJ/(m³ K), and the last column to 1.55 W/(m K). The mean mode moves at 0.62 km/s and has a width of 0.087 THz, against a mean spacing between branches of 6.88/54 = 0.13 THz. Weighted by the particle conductivity, the median speed is 1.33 km/s, the median lifetime 8.3 ps and the median mean free path 11 nm.

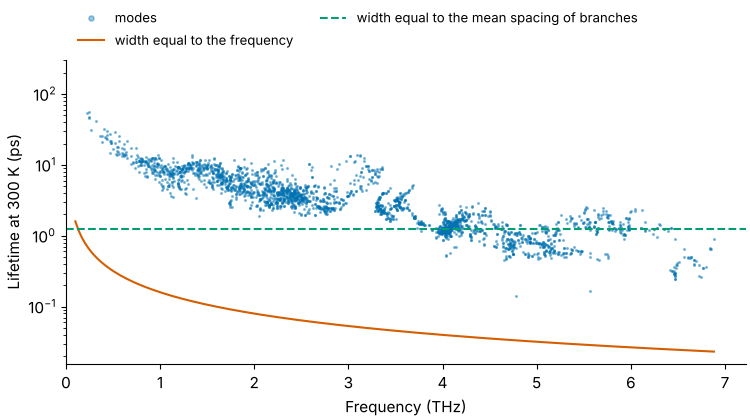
The lifetimes at 300 K of 2,500 modes of S196, picked at random from the mesh's distinct wave vectors. Modes below the dashed line overlap their neighbours, as do some above it where branches crowd. Below the solid line a mode would hardly oscillate, and none of those drawn lies there.

#### The conductivity

Conductivities are in W/(m K). x, y and z are the Cartesian axes in which the conventional cell's unit vectors are a = (1.000, 0.000, 0.000), b = (0.000, −1.000, 0.002), c = (0.098, −0.156, −0.983).

| T (K) | xx | yy | zz | yz | xz | xy | Mean as particles | Mean between branches | Mean in total | Width ÷ frequency, capped at 100%, mean by heat capacity |
| --- | --- | --- | --- | --- | --- | --- | --- | --- | --- | --- |
| 50 | 19.097 | 13.172 | 0.940 | −0.300 | 0.008 | 0.000 | 11.015 | 0.055 | 11.070 | 0.3% |
| 100 | 8.617 | 5.904 | 0.407 | −0.115 | 0.004 | 0.000 | 4.863 | 0.113 | 4.976 | 0.7% |
| 150 | 5.668 | 3.925 | 0.271 | −0.073 | 0.003 | 0.000 | 3.151 | 0.137 | 3.288 | 1.1% |
| 200 | 4.265 | 2.991 | 0.210 | −0.055 | 0.002 | 0.000 | 2.340 | 0.148 | 2.489 | 1.5% |
| 300 | 2.892 | 2.078 | 0.155 | −0.038 | 0.001 | 0.000 | 1.550 | 0.158 | 1.708 | 2.2% |
| 400 | 2.210 | 1.623 | 0.130 | −0.030 | 0.001 | 0.000 | 1.160 | 0.161 | 1.321 | 3.0% |
| 500 | 1.802 | 1.346 | 0.118 | −0.025 | 0.001 | 0.000 | 0.928 | 0.161 | 1.089 | 3.7% |
| 600 | 1.529 | 1.160 | 0.110 | −0.022 | 0.001 | 0.000 | 0.773 | 0.160 | 0.933 | 4.4% |
| 750 | 1.256 | 0.971 | 0.105 | −0.019 | 0.001 | 0.000 | 0.618 | 0.159 | 0.777 | 5.6% |
| 900 | 1.074 | 0.843 | 0.102 | −0.017 | 0.000 | 0.000 | 0.515 | 0.158 | 0.673 | 6.7% |

At 300 K the principal values are 0.154, 2.08 and 2.89, and the terms between branches give 9% of the mean. From 300 to 600 K the mean goes as T to the power −0.87, where particles with a classical heat capacity would give −1. The value at 50 K hangs on few modes, and is the least sure.

With the heat capacity C, the mean conductivity gives the diffusivity κ/C, which sets how fast a change of temperature spreads, and the effusivity √(κC), which sets how much heat a surface takes up.

| T (K) | κ (W/(m K)) | C (MJ/(m³ K)) | Diffusivity (mm²/s) | Effusivity (W √s/(m² K)) |
| --- | --- | --- | --- | --- |
| 100 | 4.98 | 1.06 | 4.69 | 2300 |
| 300 | 1.71 | 1.27 | 1.35 | 1470 |
| 600 | 0.933 | 1.29 | 0.721 | 1100 |

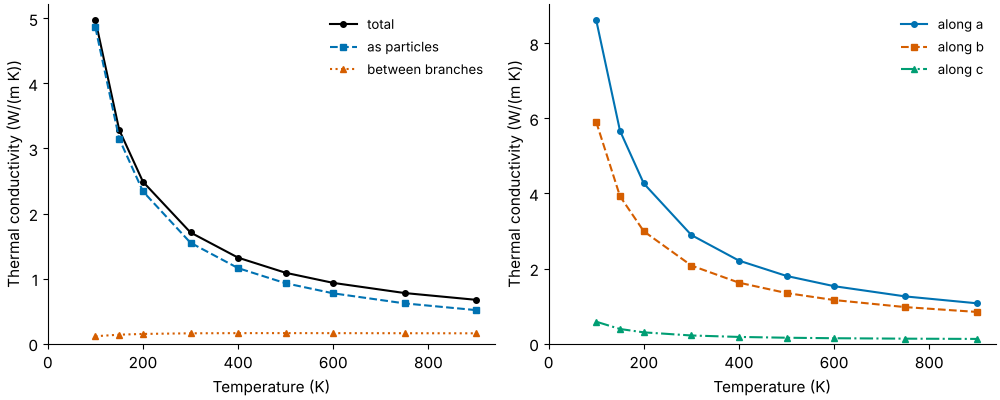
The lattice's thermal conductivity of S196, from the first run (on a mesh, with Lorentzian lines), as the mean over directions with its two parts (left), and in total along the conventional cell's axes (right).

#### Which phonons carry it

| Frequency (THz) | Particle conductivity at 300 K (mW/(m K)) |
| --- | --- |
| 0.00 to 0.34 | 42.4 |
| 0.34 to 0.69 | 208.9 |
| 0.69 to 1.03 | 205.5 |
| 1.03 to 1.38 | 255.7 |
| 1.38 to 1.72 | 317.5 |
| 1.72 to 2.06 | 201.8 |
| 2.06 to 2.41 | 115.4 |
| 2.41 to 2.75 | 56.6 |
| 2.75 to 3.10 | 59.5 |
| 3.10 to 3.44 | 21.8 |
| 3.44 to 3.79 | 3.3 |
| 3.79 to 4.13 | 2.4 |
| 4.13 to 4.47 | 19.4 |
| 4.47 to 4.82 | 14.3 |
| 4.82 to 5.16 | 8.9 |
| 5.16 to 5.51 | 8.4 |
| 5.51 to 5.85 | 3.6 |
| 5.85 to 6.19 | 3.3 |
| 6.19 to 6.54 | 1.1 |
| 6.54 to 6.88 | 0.5 |

| Mean free path up to (nm) | Share of the particle conductivity |
| --- | --- |
| 0.48 | 0.4% |
| 0.96 | 2.2% |
| 1.9 | 5.5% |
| 3.9 | 13.4% |
| 7.7 | 33.8% |
| 15 | 68.7% |
| 31 | 86.7% |
| 62 | 96.0% |

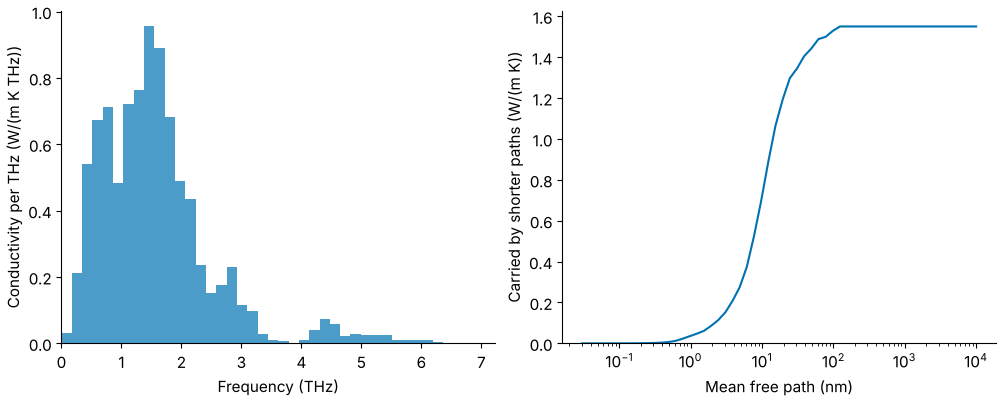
Which phonons of S196 carry the particle part of the conductivity at 300 K, by frequency (left) and accumulated over mean free path (right). Half of it comes from under 1.4 THz, and half from paths shorter than 11 nm.

Walls a distance L apart add a rate of about v/L to each mode. This is the mean conductivity with them, taking the terms between branches as unchanged, beside that of an isotopically pure crystal.

| T (K) | Large crystal | L = 10 nm | L = 30 nm | L = 100 nm | L = 1,000 nm | No isotopes |
| --- | --- | --- | --- | --- | --- | --- |
| 100 | 4.98 | 1.31 | 2.32 | 3.51 | 4.72 | 5.02 |
| 300 | 1.71 | 0.914 | 1.25 | 1.51 | 1.68 | 1.71 |
| 600 | 0.933 | 0.650 | 0.791 | 0.879 | 0.927 | 0.935 |

#### Convergence

At 300 K, as means over directions in W/(m K):

| Run | Wave vectors | Range of the constants (Å) | As particles | Between branches | Total |
| --- | --- | --- | --- | --- | --- |
| Main | 270 | 6.74 | 1.550 | 0.158 | 1.708 |
| Coarser mesh | 168 | 6.74 | 1.531 | 0.170 | 1.701 |
| Coarser mesh and shorter range | 168 | 5.53 | 1.438 | 0.171 | 1.608 |

The conductivity of S196 by mesh, at 300 K in W/(m K):

| Run | Wave vectors | Of those, on the line through Γ along the cell's longest repeat | Along that repeat | Along a | Along b | Along c | Mean | Largest share of the particle part in one mode and its images |
| --- | --- | --- | --- | --- | --- | --- | --- | --- |
| Main | 270 | 2 | 0.155 | 2.89 | 2.08 | 0.216 | 1.71 | 1% |
| Second run | 624 | 6 | 0.269 | 2.84 | 2.01 | 0.327 | 1.71 | 1% |

The bar below also uses the test against r²SCAN+rVV10 that was made for the thermal expansion, in which the potential's harmonic forces were 1.02 times DFT's, and its anharmonic ones 1.03 times.

The runs' differences give an error bar on the mean at 300 K. Where the finer mesh gives more, what a mesh misses is taken to go as its spacing. The particle part goes as the harmonic constants to the power 3.5, over the square of the cubic ones, and the coherence roughly as the root of the harmonic ones. Scaling each set to match DFT's forces gives the last two rows.

| Source | Arithmetic | Change (W/(m K)) |
| --- | --- | --- |
| Mesh, carried on to an endless one | (1.708 − 1.701)/(∛(270/168) − 1) | 0.041 |
| Range of the constants | 1.608 − 1.701 | −0.093 |
| The potential against DFT, in the particle part | 1.550 × (1.03²/1.02^3.5 − 1) | −0.016 |
| The potential against DFT, in the coherence | 0.158 × (1/√1.02 − 1) | −0.002 |

The root of the sum of their squares is 0.103 W/(m K).

A finite mesh misses the longest sound waves, and relaxation times treat collisions that keep the crystal momentum as if they resisted the flow. Both tend to make the value too low, and leaving out four-phonon scattering and defects makes it too high.

### The polymorph's values

At 300 K the mean is 1.71 ± 0.10 W/(m K). That bar is the mean's alone, and covers the mesh and the range of the third-order constants, and the potential's difference from DFT. It doesn't cover the harmonic supercell's size, four-phonon scattering, the shift of frequencies with temperature or defects, which may matter more.

At 300 K S196 conducts 2.89, 2.08 and 0.216 W/(m K) along its conventional axes a, b and c. Half of its particle part comes from mean free paths under 11 nm, and grains of 30 nm would bring the mean down to 1.25 W/(m K).

The main mesh of S196 misses the sound waves that run straight along the cell's longest repeat. It gives 0.155 W/(m K) that way at 300 K, against 0.269 on 624 wave vectors, which include them, and the mean goes from 1.71 to 1.71. A mesh that is fine along that line and coarse across it can overstate those waves instead. The bar doesn't cover this, and the anisotropy and the course with temperature in that direction are no surer than these differences. The formula for the coherence counts beating within one layer, chain or molecular unit as flow, even where no force joins that unit to the next. So it can overstate the conductivity across weak bonds, and with it the mean, which the bar doesn't cover. The potential has no spins, so magnetic order, its heat capacity and its coupling to the lattice are left out. In S196 47% of the rms force at 600 K isn't harmonic, so its values at that temperature and above are rough. No separate long-range electric term is added to the phonons, so the splitting of longitudinal from transverse optical modes is missing at Γ and rough near it. The values are for a perfect crystal, and assume that the phase survives at each temperature.

Further known sources of error: the mesh of k-points or wave vectors.

## Inelastic neutron scattering of polymorph S196

The phonons here are calculated in the learned interatomic potential that was used for the structure search.

A neutron that creates a phonon loses that phonon's energy, so the scattering at each momentum transfer Q maps the spectrum. For one mode of angular frequency ω and eigenvector e, the strength is |Σ b·exp(−Q·U·Q/2)·(Q·e)/√m|²·(n + 1)·ħ/(2ω). Σ runs over the primitive cell's N atoms, b is the natural element's coherent scattering length in pymatgen's table, U the atom's mean square displacement, m its mass and n the mode's occupation. The dynamical matrix is taken at Q with the atoms' positions in its phases, so e already holds the phase factor through which the atoms interfere. S(Q, E) is the sum of the strengths in an energy bin, averaged over the directions of Q, and divided by N and by the bin's width. Modes under 0.1 THz are left out.

### Polymorph S196

The phonons are the learned potential's, from a supercell of 216 atoms. In each of 40 shells of Q, 0.25 1/Å thick, 100 vectors were drawn at random. The table gives S(Q, E) in thousandths of fm² per meV and atom, averaged over ranges of Q in 1/Å. Empty rows are skipped. Below the optical modes the scattering comes from few of the vectors, and is the least sure. Warming fills the low modes, but its thermal factor also weakens every one-phonon line, so the warm spectrum can lie under the cold one at high energies.

| Energy (meV) | 20 K, Q 0 to 2 | 20 K, Q 2 to 4 | 20 K, Q 4 to 6 | 20 K, Q 6 to 8 | 20 K, Q 8 to 10 | 300 K, Q 2 to 10 |
| --- | --- | --- | --- | --- | --- | --- |
| 0.0 to 0.7 | 20.2 | 6.9 | 28.2 | 18.3 | 169.2 | 227.6 |
| 0.7 to 1.5 | 4.0 | 34.8 | 153.1 | 135.4 | 336.9 | 860.1 |
| 1.5 to 2.2 | 6.0 | 38.2 | 111.5 | 189.0 | 346.6 | 698.3 |
| 2.2 to 3.0 | 6.7 | 54.1 | 114.2 | 204.0 | 449.0 | 681.6 |
| 3.0 to 3.7 | 7.1 | 72.9 | 146.1 | 257.9 | 458.5 | 653.3 |
| 3.7 to 4.4 | 5.9 | 72.3 | 179.9 | 342.1 | 491.3 | 709.4 |
| 4.4 to 5.2 | 6.2 | 70.5 | 177.8 | 336.3 | 459.5 | 587.7 |
| 5.2 to 5.9 | 4.9 | 64.3 | 147.3 | 278.0 | 384.3 | 459.1 |
| 5.9 to 6.7 | 4.2 | 58.1 | 150.2 | 282.4 | 390.3 | 423.4 |
| 6.7 to 7.4 | 4.8 | 70.4 | 164.5 | 321.9 | 484.0 | 457.2 |
| 7.4 to 8.1 | 4.2 | 62.4 | 155.8 | 290.3 | 410.4 | 391.9 |
| 8.1 to 8.9 | 4.8 | 56.4 | 128.5 | 235.0 | 362.2 | 309.8 |
| 8.9 to 9.6 | 5.7 | 64.0 | 172.6 | 331.1 | 381.9 | 375.3 |
| 9.6 to 10.4 | 5.3 | 60.2 | 161.6 | 285.1 | 405.6 | 344.8 |
| 10.4 to 11.1 | 2.2 | 30.7 | 71.4 | 138.2 | 184.0 | 152.9 |
| 11.1 to 11.8 | 2.2 | 29.0 | 76.3 | 147.5 | 210.4 | 150.8 |
| 11.8 to 12.6 | 0.8 | 12.3 | 30.5 | 52.0 | 89.8 | 59.5 |
| 12.6 to 13.3 | 0.6 | 11.8 | 30.7 | 53.7 | 72.0 | 57.0 |
| 13.3 to 14.1 | 2.0 | 21.2 | 56.8 | 100.6 | 164.8 | 101.0 |
| 14.1 to 14.8 | 2.4 | 14.6 | 41.1 | 73.5 | 113.4 | 69.9 |
| 14.8 to 15.5 | 1.0 | 7.0 | 19.7 | 35.4 | 62.2 | 29.8 |
| 15.5 to 16.3 | 0.5 | 3.4 | 8.7 | 12.9 | 27.5 | 10.4 |
| 16.3 to 17.0 | 26.3 | 134.5 | 360.0 | 710.1 | 1037.1 | 553.8 |
| 17.0 to 17.8 | 14.0 | 84.2 | 205.4 | 366.2 | 534.5 | 306.5 |
| 17.8 to 18.5 | 8.8 | 54.0 | 126.2 | 221.8 | 333.5 | 183.0 |
| 18.5 to 19.2 | 4.6 | 28.3 | 70.6 | 125.6 | 202.9 | 101.0 |
| 19.2 to 20.0 | 6.0 | 31.7 | 89.8 | 149.1 | 264.4 | 115.4 |
| 20.0 to 20.7 | 6.2 | 35.0 | 106.5 | 176.3 | 311.6 | 148.4 |
| 20.7 to 21.4 | 8.6 | 44.0 | 122.1 | 206.9 | 322.4 | 153.2 |
| 21.4 to 22.2 | 3.8 | 21.1 | 64.4 | 111.4 | 164.7 | 71.6 |
| 22.2 to 22.9 | 2.8 | 13.5 | 33.1 | 64.6 | 100.1 | 38.0 |
| 22.9 to 23.7 | 1.6 | 7.0 | 19.9 | 33.0 | 54.9 | 18.1 |
| 23.7 to 24.4 | 1.4 | 6.8 | 19.7 | 32.4 | 51.7 | 16.6 |
| 24.4 to 25.1 | 1.1 | 4.9 | 14.3 | 28.8 | 39.9 | 11.5 |
| 25.1 to 25.9 | 0.3 | 1.7 | 4.4 | 8.3 | 13.7 | 3.8 |
| 25.9 to 26.6 | 0.3 | 1.3 | 3.2 | 7.1 | 11.4 | 3.0 |
| 26.6 to 27.4 | 1.1 | 4.0 | 10.4 | 21.6 | 31.9 | 9.7 |
| 27.4 to 28.1 | 0.4 | 1.8 | 4.5 | 6.5 | 13.4 | 3.6 |
| 28.1 to 28.8 | 0.2 | 0.7 | 1.4 | 4.1 | 4.5 | 1.5 |

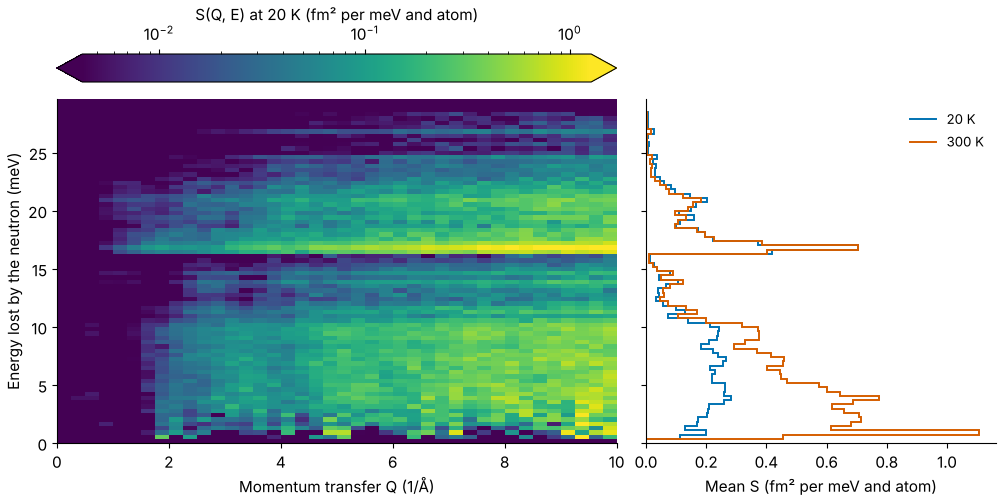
The coherent one-phonon scattering by a powder of S196 at 20 K (left, on a logarithmic scale), and its mean over Q from 2 to 10 1/Å at two temperatures (right). The speckle comes from sampling 100 vectors in each shell of Q.

These are the peaks of the mean spectrum at 20 K. A peak is a bin, 0.37 meV wide, that stands over three combined standard errors above the dip between it and any higher one. The search starts after the first bin that lies wholly above 0.1 THz, and at most the ten highest are listed.

| Energy (meV) | THz | S (fm² per meV and atom) | Standard error of S over ten batches of directions |
| --- | --- | --- | --- |
| 3.9 | 0.94 | 0.2838 | ±0.0141 |
| 7.2 | 1.74 | 0.2647 | ±0.0108 |
| 9.8 | 2.37 | 0.2421 | ±0.0083 |
| 11.3 | 2.73 | 0.1306 | ±0.0071 |
| 13.9 | 3.35 | 0.1058 | ±0.0039 |
| 14.6 | 3.53 | 0.0789 | ±0.0025 |
| 16.8 | 4.07 | 0.7029 | ±0.0165 |
| 19.4 | 4.69 | 0.1592 | ±0.0095 |
| 20.9 | 5.05 | 0.2013 | ±0.0077 |
| 24.6 | 5.95 | 0.0371 | ±0.0013 |

### Limits

As a test, six supercells were drawn from the harmonic phonons' own distribution of displacements, with zero-point motion. This is the rms force that the harmonic constants miss in them, as a share of the whole, at the first of 100, 300 and 600 K where it passes 40%. A large share need not shift an element's mean frequency much.

| T (K) | All atoms of S196 | Fe | Ni | Zn | I |
| --- | --- | --- | --- | --- | --- |
| 600 | 47% | 55% | 47% | 44% | 45% |

The bars cover the sampling alone. Incoherent scattering, absorption, scattering by several phonons and the modes' widths are left out, as is which Q and E an instrument can reach. In S196 47% of the rms force at 600 K isn't harmonic, so its values at that temperature and above are rough. No separate long-range electric term is added to the phonons, so the splitting of longitudinal from transverse optical modes is missing at Γ and rough near it. The potential has no spins, and magnetic scattering is left out.

## Powder patterns and thermal motion of polymorph S196

DFT here is VASP in r²SCAN+rVV10.

The phonons here are calculated in the learned interatomic potential that was used for the structure search.

A powder pattern is how a laboratory would recognise the phase. The lines' places follow from the cell by Bragg's law, λ = 2d sin θ, and their strengths from the structure factor F = Σ f·exp(−2π² g·U·g)·exp(2πi g·r), summed over the atoms. Here g is the reciprocal vector of length 1/d, r an atom's place, U its tensor of mean square displacements, and f its scattering strength. For X-rays f starts at the atomic number and falls with sin θ/λ, and for neutrons it's a fixed length, which doesn't grow with the atomic number. Both come from standard tables for neutral, natural atoms. The wavelength is set to λ = 1.5406 Å (copper Kα₁) throughout.

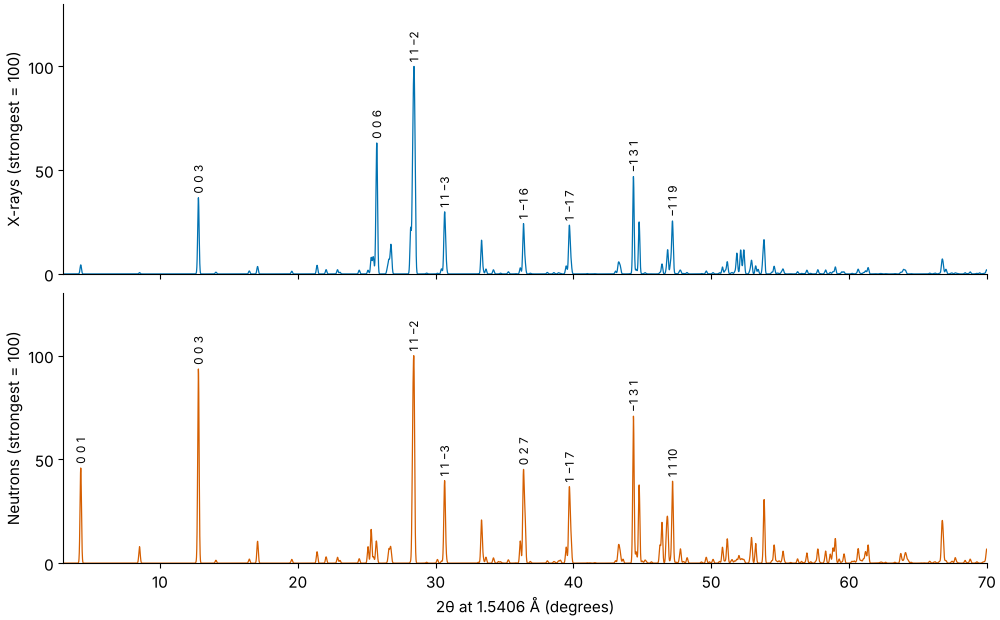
The calculated powder pattern of S196, for X-rays (top) and neutrons (bottom). Lines are given a full width of 0.12°, and some strong peaks are labelled, in the conventional cell of S196, by the reflection that adds the most at their top.

### Polymorph S196

DFT's static cell, in P1, has a = 4.026, b = 7.049 and c = 20.874 Å, with α = 80.9°, β = 84.5° and γ = 90.0°. The thermal strain comes from the learned potential's phonons in twelve strained cells. To first order it is the elastic compliance times Σ E·γ/V, where E is a mode's energy with its zero-point part, γ its Grüneisen tensor and V the volume. At 300 K that gives 0.48%, 0.57% and 1.16% along a, b and c. The cell then has a = 4.045, b = 7.089 and c = 21.116 Å, with α = 80.7°, β = 84.5° and γ = 90.0°, which is 2.2% larger in volume. The fractional coordinates are left as DFT's.

#### Thermal motion

An atom of mass m has U = Σ E·e·e*/(m·ω²), averaged over the mesh's wave vectors and summed over the branches, where E is a mode's energy with its zero-point part and e the atom's part of its eigenvector. These come from the learned potential's harmonic phonons, on a mesh of 20×12×4. A finite mesh misses a little of the longest waves' motion. At 300 K the distinct sites have the following, in Å², with B = 8π²U for the mean.

| Element and Wyckoff letter | x | y | z | Least U | Middle | Greatest | Mean U | B |
| --- | --- | --- | --- | --- | --- | --- | --- | --- |
| Fe a | 0.4290 | 0.1212 | 0.8217 | 0.0155 | 0.0156 | 0.0253 | 0.0188 | 1.48 |
| Fe a | 0.9291 | 0.6201 | 0.8222 | 0.0153 | 0.0156 | 0.0246 | 0.0185 | 1.46 |
| Ni a | 0.7710 | 0.4726 | 0.1457 | 0.0121 | 0.0123 | 0.0185 | 0.0143 | 1.13 |
| Ni a | 0.2708 | 0.9716 | 0.1461 | 0.0122 | 0.0124 | 0.0189 | 0.0145 | 1.15 |
| Zn a | 0.0849 | 0.4139 | 0.5235 | 0.0179 | 0.0200 | 0.0350 | 0.0243 | 1.92 |
| Zn a | 0.1290 | 0.8441 | 0.4373 | 0.0178 | 0.0196 | 0.0361 | 0.0245 | 1.93 |
| I a | 0.9718 | 0.3244 | 0.7434 | 0.0147 | 0.0151 | 0.0188 | 0.0162 | 1.28 |
| I a | 0.3936 | 0.4172 | 0.9005 | 0.0145 | 0.0145 | 0.0182 | 0.0157 | 1.24 |
| I a | 0.5598 | 0.2122 | 0.5742 | 0.0162 | 0.0173 | 0.0341 | 0.0226 | 1.78 |
| I a | 0.8074 | 0.1721 | 0.0729 | 0.0131 | 0.0133 | 0.0164 | 0.0143 | 1.13 |
| I a | 0.3070 | 0.6733 | 0.0727 | 0.0132 | 0.0132 | 0.0163 | 0.0142 | 1.12 |
| I a | 0.2350 | 0.2724 | 0.2187 | 0.0128 | 0.0133 | 0.0161 | 0.0141 | 1.11 |
| I a | 0.8875 | 0.9180 | 0.9000 | 0.0145 | 0.0146 | 0.0186 | 0.0159 | 1.26 |
| I a | 0.6539 | 0.0462 | 0.3867 | 0.0158 | 0.0171 | 0.0334 | 0.0221 | 1.75 |
| I a | 0.1485 | 0.5119 | 0.3970 | 0.0183 | 0.0246 | 0.0298 | 0.0242 | 1.91 |
| I a | 0.0643 | 0.7461 | 0.5638 | 0.0188 | 0.0247 | 0.0308 | 0.0248 | 1.96 |
| I a | 0.7344 | 0.7699 | 0.2195 | 0.0133 | 0.0136 | 0.0168 | 0.0146 | 1.15 |
| I a | 0.4650 | 0.8224 | 0.7436 | 0.0147 | 0.0153 | 0.0187 | 0.0162 | 1.28 |

| T (K) | Mean U of Fe | Mean U of Ni | Mean U of Zn | Mean U of I |
| --- | --- | --- | --- | --- |
| 0 | 0.0029 | 0.0025 | 0.0028 | 0.0020 |
| 100 | 0.0068 | 0.0054 | 0.0086 | 0.0062 |
| 200 | 0.0126 | 0.0098 | 0.0164 | 0.0120 |
| 300 | 0.0186 | 0.0144 | 0.0244 | 0.0179 |
| 400 | 0.0247 | 0.0191 | 0.0324 | 0.0238 |
| 600 | 0.0369 | 0.0285 | 0.0485 | 0.0357 |
| 900 | 0.0553 | 0.0426 | 0.0726 | 0.0534 |

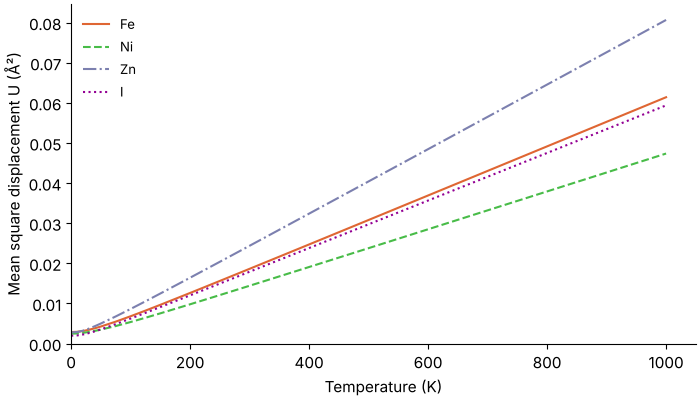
The harmonic mean square displacement along one direction in S196, averaged over directions and over each element's atoms. What remains at 0 K is zero-point motion.

#### The strongest X-ray line, worked through

For 0 2 4, d = 3.1461 Å, so 2θ = 28.35° and sin θ/λ = 0.1589 per Å. Each element's sum is over its atoms in the calculated cell of 18, and holds their phases and thermal factors.

| Element | f (electrons) | Sum, real part | Imaginary part |
| --- | --- | --- | --- |
| Fe | 21.49 | −1.898 | −0.350 |
| Ni | 23.63 | −1.916 | −0.339 |
| Zn | 25.78 | −0.039 | −0.083 |
| I | 45.08 | −7.684 | −4.339 |

Adding f times each sum gives |F| = 483.1 electrons. The line's strength is |F|² times the number of equivalent reflections, 2, times the Lorentz and polarisation factor (1 + cos²2θ)/(sin²θ·cos θ) = 30.5. Neutrons have the same form without the factor 1 + cos²2θ.

#### Lines

From 2θ = 3.1° to 70°, 182 distinct reflections reach 1% of the strongest for X-rays or for neutrons. These are the 150 strongest. Reflections that overlap are listed apart.

| h k l | d (Å) | 2θ (°) | Equivalents | X-ray F (electrons) | X-ray strength (strongest = 100) | Neutron F (fm) | Neutron strength (strongest = 100) |
| --- | --- | --- | --- | --- | --- | --- | --- |
| 0 0 1 | 20.7412 | 4.26 | 2 | 20.3 | 8.4 | 11.8 | 49.0 |
| 0 0 2 | 10.3706 | 8.52 | 2 | 15.7 | 1.2 | 9.8 | 8.5 |
| 0 0 3 | 6.9137 | 12.79 | 2 | 177.9 | 70.2 | 50.6 | 100.0 |
| 0 1 2 | 6.2922 | 14.06 | 2 | 29.7 | 1.6 | 6.7 | 1.5 |
| 0 1 3 | 5.3727 | 16.49 | 2 | 45.7 | 2.8 | 9.4 | 2.1 |
| 0 0 4 | 5.1853 | 17.09 | 2 | 74.8 | 6.9 | 22.6 | 11.3 |
| 0 1 4 | 4.5325 | 19.57 | 2 | 52.1 | 2.5 | 10.6 | 1.9 |
| 0 0 5 | 4.1482 | 21.40 | 2 | 101.5 | 8.0 | 20.3 | 5.9 |
| 1 0 0 | 4.0264 | 22.06 | 2 | 52.1 | 2.0 | 11.0 | 1.6 |
| 1 0 1 | 4.0258 | 22.06 | 2 | 52.6 | 2.0 | 11.0 | 1.6 |
| 1 0 −1 | 3.8833 | 22.88 | 2 | 56.0 | 2.1 | 11.0 | 1.5 |
| 1 0 2 | 3.8816 | 22.89 | 2 | 51.6 | 1.8 | 10.6 | 1.4 |
| 0 1 5 | 3.8530 | 23.06 | 2 | 48.7 | 1.6 | 10.6 | 1.4 |
| 1 0 −2 | 3.6372 | 24.45 | 2 | 52.4 | 1.6 | 9.9 | 1.1 |
| 1 0 3 | 3.6349 | 24.47 | 2 | 57.0 | 1.9 | 10.5 | 1.2 |
| 0 2 1 | 3.5447 | 25.10 | 2 | 78.8 | 3.4 | 28.5 | 8.5 |
| 1 1 1 | 3.5139 | 25.33 | 2 | 113.5 | 7.0 | 29.3 | 8.8 |
| 1 −1 0 | 3.5131 | 25.33 | 2 | 118.5 | 7.6 | 28.8 | 8.6 |
| 0 2 0 | 3.4977 | 25.44 | 2 | 118.9 | 7.6 | 5.0 | 0.3 |
| 0 2 2 | 3.4903 | 25.50 | 2 | 140.1 | 10.5 | 17.5 | 3.1 |
| 1 1 0 | 3.4667 | 25.68 | 2 | 154.7 | 12.6 | 18.7 | 3.5 |
| 1 −1 1 | 3.4652 | 25.69 | 2 | 157.0 | 13.0 | 19.5 | 3.8 |
| −1 1 1 | 3.4623 | 25.71 | 2 | 138.2 | 10.1 | 9.8 | 1.0 |
| 1 1 2 | 3.4623 | 25.71 | 2 | 137.0 | 9.9 | 9.7 | 0.9 |
| 0 0 6 | 3.4569 | 25.75 | 2 | 419.3 | 92.3 | 20.9 | 4.4 |
| 0 2 −1 | 3.3608 | 26.50 | 2 | 96.3 | 4.6 | 5.7 | 0.3 |
| 0 2 3 | 3.3476 | 26.61 | 2 | 150.8 | 11.1 | 25.7 | 6.2 |
| 1 1 −1 | 3.3319 | 26.73 | 2 | 129.2 | 8.1 | 19.6 | 3.6 |
| 1 −1 2 | 3.3299 | 26.75 | 2 | 135.8 | 8.9 | 21.4 | 4.2 |
| −1 1 2 | 3.3248 | 26.79 | 2 | 117.1 | 6.6 | 2.1 | 0.0 |
| 1 1 3 | 3.3241 | 26.80 | 2 | 119.8 | 6.9 | 2.1 | 0.0 |
| 0 2 −2 | 3.1625 | 28.20 | 2 | 309.8 | 41.6 | 8.3 | 0.6 |
| 0 2 4 | 3.1461 | 28.35 | 2 | 483.1 | 100.0 | 84.1 | 58.7 |
| 1 1 −2 | 3.1374 | 28.43 | 2 | 419.9 | 75.1 | 75.1 | 46.6 |
| 1 −1 3 | 3.1351 | 28.45 | 2 | 417.9 | 74.3 | 75.1 | 46.4 |
| −1 1 3 | 3.1288 | 28.51 | 2 | 289.9 | 35.6 | 6.9 | 0.4 |
| 1 1 4 | 3.1276 | 28.52 | 2 | 293.5 | 36.4 | 6.8 | 0.4 |
| 0 0 7 | 2.9630 | 30.14 | 2 | 41.1 | 0.6 | 16.0 | 1.9 |
| 0 2 −3 | 2.9350 | 30.43 | 2 | 112.8 | 4.7 | 12.3 | 1.1 |
| 0 2 5 | 2.9176 | 30.62 | 2 | 182.3 | 12.1 | 35.9 | 9.3 |
| 1 1 −3 | 2.9141 | 30.65 | 2 | 263.1 | 25.1 | 51.3 | 18.9 |
| 1 −1 4 | 2.9118 | 30.68 | 2 | 255.7 | 23.7 | 49.8 | 17.7 |
| −1 1 4 | 2.9051 | 30.75 | 2 | 125.2 | 5.6 | 13.7 | 1.3 |
| 1 1 5 | 2.9037 | 30.77 | 2 | 120.7 | 5.2 | 13.8 | 1.3 |
| 0 2 6 | 2.6864 | 33.33 | 2 | 178.7 | 9.7 | 35.5 | 7.7 |
| 1 1 −4 | 2.6863 | 33.33 | 2 | 189.5 | 10.9 | 34.6 | 7.3 |
| 1 −1 5 | 2.6842 | 33.35 | 2 | 193.6 | 11.3 | 35.5 | 7.7 |
| −1 1 5 | 2.6776 | 33.44 | 2 | 74.2 | 1.7 | 14.4 | 1.3 |
| 1 1 6 | 2.6761 | 33.46 | 2 | 76.1 | 1.7 | 15.4 | 1.4 |
| 1 2 1 | 2.6617 | 33.64 | 2 | 73.1 | 1.6 | 13.1 | 1.0 |
| 1 2 0 | 2.6207 | 34.19 | 2 | 79.6 | 1.8 | 14.7 | 1.3 |
| 1 −2 1 | 2.6195 | 34.20 | 2 | 78.9 | 1.8 | 14.7 | 1.3 |
| 0 2 −5 | 2.4828 | 36.15 | 2 | 149.1 | 5.6 | 46.5 | 11.4 |
| 1 1 −5 | 2.4691 | 36.36 | 2 | 245.2 | 15.0 | 53.7 | 15.1 |
| 1 −1 6 | 2.4671 | 36.39 | 2 | 255.1 | 16.2 | 55.4 | 16.0 |
| 0 2 7 | 2.4670 | 36.39 | 2 | 252.4 | 15.9 | 56.6 | 16.7 |
| −1 1 6 | 2.4610 | 36.48 | 2 | 150.7 | 5.6 | 47.0 | 11.5 |
| 1 1 7 | 2.4595 | 36.50 | 2 | 150.6 | 5.6 | 47.4 | 11.6 |
| 0 2 −6 | 2.2806 | 39.48 | 2 | 174.7 | 6.4 | 41.3 | 7.7 |
| 1 1 −6 | 2.2695 | 39.68 | 2 | 297.1 | 18.2 | 59.8 | 15.9 |
| 1 −1 7 | 2.2678 | 39.71 | 2 | 290.8 | 17.4 | 58.2 | 15.0 |
| 0 2 8 | 2.2663 | 39.74 | 2 | 254.1 | 13.3 | 50.9 | 11.5 |
| −1 1 7 | 2.2622 | 39.82 | 2 | 167.1 | 5.7 | 38.3 | 6.5 |
| 1 1 8 | 2.2609 | 39.84 | 2 | 159.9 | 5.2 | 36.6 | 5.9 |
| 0 2 −7 | 2.0990 | 43.06 | 2 | 122.7 | 2.6 | 17.3 | 1.2 |
| 1 1 −7 | 2.0901 | 43.25 | 2 | 139.9 | 3.3 | 27.5 | 2.9 |
| 1 −1 8 | 2.0886 | 43.29 | 2 | 138.5 | 3.3 | 27.5 | 2.9 |
| 0 2 9 | 2.0863 | 43.34 | 2 | 155.4 | 4.1 | 32.5 | 4.0 |
| −1 1 8 | 2.0836 | 43.39 | 2 | 134.1 | 3.0 | 23.8 | 2.1 |
| 1 1 9 | 2.0824 | 43.42 | 2 | 132.7 | 3.0 | 24.0 | 2.2 |
| 0 0 10 | 2.0741 | 43.60 | 2 | 16.1 | 0.0 | 23.3 | 2.0 |
| 1 3 2 | 2.0407 | 44.35 | 2 | 528.6 | 44.9 | 101.7 | 37.8 |
| −1 3 1 | 2.0402 | 44.36 | 2 | 529.7 | 45.1 | 101.9 | 38.0 |
| 1 3 1 | 2.0321 | 44.55 | 2 | 112.7 | 2.0 | 29.0 | 3.1 |
| 1 −3 0 | 2.0314 | 44.57 | 2 | 105.8 | 1.8 | 27.5 | 2.7 |
| 2 0 1 | 2.0226 | 44.77 | 2 | 552.1 | 48.0 | 105.8 | 40.3 |
| 1 3 −1 | 1.9604 | 46.27 | 2 | 68.4 | 0.7 | 36.8 | 4.6 |
| 1 −3 2 | 1.9595 | 46.30 | 2 | 68.7 | 0.7 | 37.0 | 4.6 |
| −1 3 4 | 1.9541 | 46.43 | 2 | 178.3 | 4.6 | 55.6 | 10.4 |
| 1 3 5 | 1.9541 | 46.43 | 2 | 178.0 | 4.6 | 55.6 | 10.4 |
| 2 0 −2 | 1.9417 | 46.75 | 2 | 125.0 | 2.2 | 47.0 | 7.4 |
| 2 0 4 | 1.9408 | 46.77 | 2 | 124.7 | 2.2 | 47.2 | 7.4 |
| 0 2 −8 | 1.9378 | 46.85 | 2 | 386.6 | 21.2 | 76.3 | 19.4 |
| 1 1 −8 | 1.9305 | 47.03 | 2 | 179.6 | 4.5 | 15.5 | 0.8 |
| 1 −1 9 | 1.9292 | 47.07 | 2 | 178.8 | 4.5 | 16.3 | 0.9 |
| 0 2 10 | 1.9265 | 47.14 | 2 | 233.6 | 7.6 | 19.9 | 1.3 |
| −1 1 9 | 1.9248 | 47.18 | 2 | 398.7 | 22.2 | 79.7 | 20.9 |
| 1 1 10 | 1.9237 | 47.21 | 2 | 406.5 | 23.1 | 81.0 | 21.6 |
| 1 3 −2 | 1.9028 | 47.76 | 2 | 107.8 | 1.6 | 33.8 | 3.7 |
| 1 −3 3 | 1.9019 | 47.78 | 2 | 107.4 | 1.6 | 33.2 | 3.5 |
| 1 3 −3 | 1.8354 | 49.63 | 2 | 108.4 | 1.5 | 22.8 | 1.6 |
| 1 −3 4 | 1.8345 | 49.66 | 2 | 103.9 | 1.3 | 22.8 | 1.6 |
| 0 2 −9 | 1.7952 | 50.82 | 2 | 226.3 | 6.0 | 51.3 | 7.6 |
| 1 1 −9 | 1.7892 | 51.00 | 2 | 115.7 | 1.6 | 10.9 | 0.3 |
| 1 −1 10 | 1.7880 | 51.04 | 2 | 115.3 | 1.6 | 10.9 | 0.3 |
| −1 1 10 | 1.7841 | 51.16 | 2 | 222.2 | 5.7 | 47.3 | 6.4 |
| 1 1 11 | 1.7832 | 51.19 | 2 | 212.0 | 5.2 | 45.2 | 5.9 |
| 0 4 2 | 1.7723 | 51.52 | 2 | 99.4 | 1.1 | 23.9 | 1.6 |
| 1 3 −4 | 1.7619 | 51.85 | 2 | 295.6 | 9.9 | 19.0 | 1.0 |
| 1 −3 5 | 1.7610 | 51.88 | 2 | 297.5 | 10.0 | 19.0 | 1.0 |
| 2 2 2 | 1.7569 | 52.01 | 2 | 61.7 | 0.4 | 25.9 | 1.9 |
| 2 −2 0 | 1.7565 | 52.02 | 2 | 56.9 | 0.4 | 26.7 | 2.0 |
| −1 3 7 | 1.7531 | 52.13 | 2 | 304.4 | 10.3 | 14.9 | 0.6 |
| 1 3 8 | 1.7528 | 52.14 | 2 | 305.1 | 10.4 | 14.8 | 0.6 |
| 2 0 −5 | 1.7463 | 52.35 | 2 | 314.1 | 10.9 | 18.9 | 1.0 |
| 0 4 4 | 1.7452 | 52.39 | 2 | 126.2 | 1.8 | 3.2 | 0.0 |
| 2 0 7 | 1.7451 | 52.39 | 2 | 316.8 | 11.1 | 18.9 | 1.0 |
| 2 2 4 | 1.7311 | 52.84 | 2 | 119.8 | 1.6 | 26.2 | 1.9 |
| 0 0 12 | 1.7284 | 52.93 | 2 | 332.5 | 11.9 | 66.8 | 12.1 |
| 0 4 −1 | 1.7195 | 53.23 | 2 | 264.4 | 7.4 | 61.3 | 10.1 |
| 0 4 5 | 1.7142 | 53.41 | 2 | 199.7 | 4.2 | 3.7 | 0.0 |
| 2 2 −1 | 1.7044 | 53.74 | 2 | 233.9 | 5.7 | 7.6 | 0.2 |
| 2 −2 3 | 1.7035 | 53.77 | 2 | 241.0 | 6.0 | 7.4 | 0.1 |
| −2 2 3 | 1.7014 | 53.84 | 2 | 369.0 | 14.1 | 78.8 | 16.4 |
| 2 2 5 | 1.7012 | 53.85 | 2 | 361.5 | 13.5 | 77.6 | 15.9 |
| 0 4 −2 | 1.6804 | 54.57 | 2 | 265.5 | 7.1 | 60.1 | 9.3 |
| −2 2 4 | 1.6624 | 55.21 | 2 | 141.6 | 2.0 | 34.6 | 3.0 |
| 2 2 6 | 1.6621 | 55.22 | 2 | 138.0 | 1.9 | 32.7 | 2.7 |
| 0 4 −3 | 1.6336 | 56.27 | 2 | 149.3 | 2.1 | 29.9 | 2.2 |
| −2 2 5 | 1.6161 | 56.93 | 2 | 133.1 | 1.6 | 31.9 | 2.5 |
| 2 2 7 | 1.6156 | 56.95 | 2 | 144.1 | 1.9 | 34.4 | 2.9 |
| 0 0 13 | 1.5955 | 57.74 | 2 | 208.4 | 3.8 | 53.8 | 6.8 |
| 0 4 −4 | 1.5813 | 58.31 | 2 | 203.8 | 3.6 | 51.2 | 6.1 |
| 0 4 8 | 1.5731 | 58.64 | 2 | 129.7 | 1.4 | 44.9 | 4.6 |
| 2 2 −4 | 1.5687 | 58.82 | 2 | 113.1 | 1.1 | 42.8 | 4.2 |
| 2 −2 6 | 1.5675 | 58.87 | 2 | 118.1 | 1.2 | 44.2 | 4.5 |
| −2 2 6 | 1.5644 | 59.00 | 2 | 194.6 | 3.2 | 52.3 | 6.2 |
| 2 2 8 | 1.5638 | 59.02 | 2 | 202.5 | 3.4 | 53.9 | 6.6 |
| 0 2 −11 | 1.5575 | 59.28 | 2 | 61.4 | 0.3 | 30.8 | 2.2 |
| −1 1 12 | 1.5494 | 59.63 | 2 | 72.2 | 0.4 | 33.1 | 2.5 |
| 1 1 13 | 1.5486 | 59.66 | 2 | 72.3 | 0.4 | 33.2 | 2.5 |
| 0 4 −5 | 1.5253 | 60.66 | 2 | 228.8 | 4.1 | 56.2 | 6.9 |
| 0 4 9 | 1.5167 | 61.04 | 2 | 125.5 | 1.2 | 31.0 | 2.1 |
| 2 2 −5 | 1.5138 | 61.17 | 2 | 144.9 | 1.6 | 40.2 | 3.5 |
| 2 −2 7 | 1.5126 | 61.23 | 2 | 131.4 | 1.3 | 37.1 | 3.0 |
| −2 2 7 | 1.5093 | 61.37 | 2 | 202.7 | 3.2 | 48.5 | 5.1 |
| 2 2 9 | 1.5087 | 61.40 | 2 | 194.4 | 2.9 | 45.7 | 4.5 |
| 0 4 10 | 1.4588 | 63.75 | 2 | 122.4 | 1.1 | 28.9 | 1.7 |
| 1 1 −12 | 1.4549 | 63.94 | 2 | 161.1 | 1.8 | 12.2 | 0.3 |
| 1 −1 13 | 1.4540 | 63.98 | 2 | 158.7 | 1.8 | 12.8 | 0.3 |
| −2 2 8 | 1.4525 | 64.05 | 2 | 121.3 | 1.0 | 29.6 | 1.8 |
| 2 2 10 | 1.4518 | 64.09 | 2 | 118.2 | 1.0 | 29.4 | 1.8 |
| 0 4 11 | 1.4006 | 66.73 | 2 | 318.4 | 6.5 | 75.0 | 10.8 |
| 2 2 −7 | 1.3998 | 66.77 | 2 | 305.2 | 6.0 | 69.9 | 9.3 |
| 2 −2 9 | 1.3987 | 66.83 | 2 | 317.9 | 6.5 | 72.3 | 10.0 |
| −2 2 9 | 1.3953 | 67.02 | 2 | 189.7 | 2.3 | 17.3 | 0.6 |
| 2 2 11 | 1.3946 | 67.06 | 2 | 186.7 | 2.2 | 18.6 | 0.7 |
| 0 0 15 | 1.3827 | 67.71 | 2 | 121.5 | 0.9 | 38.2 | 2.7 |
| 0 4 12 | 1.3432 | 69.99 | 2 | 171.2 | 1.7 | 39.9 | 2.9 |
| 2 2 −8 | 1.3432 | 69.99 | 2 | 191.7 | 2.1 | 49.5 | 4.4 |

### Limits

As a test, six supercells were drawn from the harmonic phonons' own distribution of displacements, with zero-point motion. This is the rms force that the harmonic constants miss in them, as a share of the whole, at the first of 100, 300 and 600 K where it passes 40%. A large share need not shift an element's mean frequency much.

| T (K) | All atoms of S196 | Fe | Ni | Zn | I |
| --- | --- | --- | --- | --- | --- |
| 600 | 47% | 55% | 47% | 44% | 45% |

Texture, absorption, anomalous scattering and diffuse scattering are left out. The neutron pattern is the nuclei's alone, with no magnetic lines. In S196 47% of the rms force at 600 K isn't harmonic, so its values at that temperature and above are rough. No separate long-range electric term is added to the phonons, so the splitting of longitudinal from transverse optical modes is missing at Γ and rough near it. Fluorescence from Fe would raise the background at this wavelength (copper Kα₁).

## Local structure and the atoms' vibrations of polymorph S196

The phonons here are calculated in the learned interatomic potential that was used for the structure search.

Total scattering and X-ray absorption fine structure see distances between atoms, blurred by vibration. Neighbours tend to move together, so the blur is less than their separate motions would give. For two atoms joined by the unit vector d, the mean square relative displacement is σ² = d·U₁·d + d·U₂·d − 2⟨(d·u₁)(d·u₂)⟩, where U is an atom's own mean square displacement and the last term is summed over all the phonons with their phases.

### Polymorph S196

The phonons are the learned potential's, from a supercell of 216 atoms and a mesh of 20×12×4 wave vectors. Distances are those of its static structure, with no thermal expansion.

#### Near contacts

Each row is a set of contacts that symmetry makes equal, in the first shell of its two elements. Two elements are listed if their shortest distance is within 1.25 times the larger of their nearest-neighbour distances. A shell ends at the widest gap in their distances that begins within 1.35 times the shortest. σ² is in Å². The last column is the share of the two atoms' separate motion at 300 K that their moving together removes.

| Pair | Length (Å) | In the primitive cell | σ² at 20 K | σ² at 100 K | σ² at 200 K | σ² at 300 K | σ² at 450 K | σ² at 600 K | Correlation |
| --- | --- | --- | --- | --- | --- | --- | --- | --- | --- |
| Fe–I | 2.825 | 2 | 0.0033 | 0.0047 | 0.0080 | 0.0116 | 0.0172 | 0.0228 | 66% |
| Fe–I | 2.826 | 2 | 0.0033 | 0.0048 | 0.0081 | 0.0118 | 0.0173 | 0.0230 | 66% |
| Fe–I | 2.826 | 2 | 0.0033 | 0.0048 | 0.0081 | 0.0117 | 0.0173 | 0.0229 | 66% |
| Fe–I | 2.828 | 2 | 0.0033 | 0.0048 | 0.0081 | 0.0118 | 0.0174 | 0.0231 | 66% |
| Fe–I | 2.831 | 1 | 0.0033 | 0.0048 | 0.0082 | 0.0119 | 0.0176 | 0.0234 | 65% |
| Fe–I | 2.833 | 1 | 0.0034 | 0.0049 | 0.0084 | 0.0121 | 0.0179 | 0.0237 | 65% |
| Fe–I | 2.836 | 1 | 0.0034 | 0.0050 | 0.0085 | 0.0123 | 0.0182 | 0.0242 | 65% |
| Fe–I | 2.838 | 1 | 0.0034 | 0.0050 | 0.0086 | 0.0124 | 0.0184 | 0.0244 | 65% |
| Ni–I | 2.761 | 2 | 0.0031 | 0.0045 | 0.0075 | 0.0109 | 0.0161 | 0.0213 | 60% |
| Ni–I | 2.764 | 2 | 0.0032 | 0.0046 | 0.0077 | 0.0112 | 0.0165 | 0.0218 | 60% |
| Ni–I | 2.765 | 2 | 0.0032 | 0.0046 | 0.0078 | 0.0113 | 0.0167 | 0.0221 | 60% |
| Ni–I | 2.769 | 2 | 0.0032 | 0.0047 | 0.0080 | 0.0116 | 0.0171 | 0.0227 | 60% |
| Ni–I | 2.770 | 1 | 0.0032 | 0.0047 | 0.0079 | 0.0115 | 0.0169 | 0.0224 | 60% |
| Ni–I | 2.772 | 1 | 0.0033 | 0.0047 | 0.0081 | 0.0117 | 0.0172 | 0.0229 | 59% |
| Ni–I | 2.777 | 1 | 0.0033 | 0.0049 | 0.0083 | 0.0121 | 0.0178 | 0.0236 | 58% |
| Ni–I | 2.778 | 1 | 0.0033 | 0.0048 | 0.0083 | 0.0120 | 0.0177 | 0.0235 | 58% |
| Zn–I | 2.589 | 2 | 0.0021 | 0.0025 | 0.0038 | 0.0053 | 0.0077 | 0.0102 | 86% |
| Zn–I | 2.591 | 2 | 0.0021 | 0.0025 | 0.0038 | 0.0054 | 0.0078 | 0.0102 | 86% |
| Zn–I | 2.605 | 1 | 0.0022 | 0.0027 | 0.0042 | 0.0059 | 0.0086 | 0.0114 | 90% |
| Zn–I | 2.610 | 1 | 0.0023 | 0.0028 | 0.0043 | 0.0061 | 0.0088 | 0.0117 | 86% |
| Zn–I | 2.610 | 1 | 0.0023 | 0.0028 | 0.0043 | 0.0061 | 0.0088 | 0.0116 | 91% |
| Zn–I | 2.610 | 1 | 0.0023 | 0.0028 | 0.0043 | 0.0061 | 0.0088 | 0.0116 | 86% |

Where a shell is narrow, a measurement sees its thermal σ² and the static variance of its lengths added together. By kind, and split at any gap of over 0.2 Å, these are:

| Pair | Contacts in the primitive cell | Mean length (Å) | Static variance (Å²) | Thermal σ² at 20 K (Å²) | At 300 K | Range of lengths (Å) | Range of σ² at 300 K |
| --- | --- | --- | --- | --- | --- | --- | --- |
| Fe–I | 12 | 2.829 | 0.0000 | 0.0033 | 0.0119 | 2.825 to 2.838 | 0.0116 to 0.0124 |
| Ni–I | 12 | 2.768 | 0.0000 | 0.0032 | 0.0114 | 2.761 to 2.778 | 0.0109 to 0.0121 |
| Zn–I | 8 | 2.599 | 0.0001 | 0.0022 | 0.0057 | 2.589 to 2.610 | 0.0053 to 0.0061 |

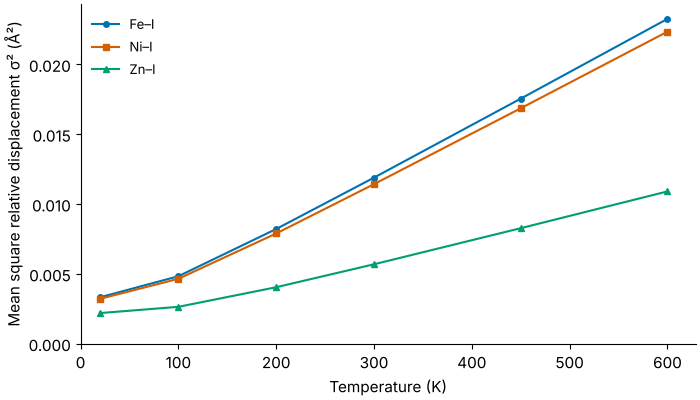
The mean σ² of each kind of near contact in S196. A stiff bond has a small value that rises slowly.

#### Pair distribution

Every pair within 13.5 Å adds a Gaussian of variance σ² at its distance. With ρᵢⱼ(r) the pairs of two elements per Å and per atom, each counted from both of its atoms, ρ the atoms per Å³ and w an element's weight, G(r) = Σ wᵢ·wⱼ·ρᵢⱼ(r)/(⟨w⟩²·r) − 4πr·ρ. Here ρ = 1/31.801. For X-rays w is taken as the atomic number, and for neutrons it is the natural element's scattering length in pymatgen's table. At 300 K, in 1/Å²:

| r (Å) | X-rays | neutrons |
| --- | --- | --- |
| 1.20 | −0.47 | −0.47 |
| 1.30 | −0.51 | −0.51 |
| 1.40 | −0.55 | −0.55 |
| 1.50 | −0.59 | −0.59 |
| 1.60 | −0.63 | −0.63 |
| 1.70 | −0.67 | −0.67 |
| 1.80 | −0.71 | −0.71 |
| 1.90 | −0.75 | −0.75 |
| 2.00 | −0.79 | −0.79 |
| 2.10 | −0.83 | −0.83 |
| 2.20 | −0.87 | −0.87 |
| 2.30 | −0.91 | −0.91 |
| 2.40 | −0.90 | −0.90 |
| 2.50 | −0.27 | −0.25 |
| 2.60 | 0.96 | 1.32 |
| 2.70 | 1.24 | 2.61 |
| 2.80 | 1.36 | 3.31 |
| 2.90 | 0.39 | 1.62 |
| 3.00 | −0.73 | −0.37 |
| 3.10 | −1.15 | −1.08 |
| 3.20 | −1.22 | −1.19 |
| 3.30 | −1.26 | −1.22 |
| 3.40 | −1.31 | −1.29 |
| 3.50 | −1.31 | −1.33 |
| 3.60 | −1.06 | −1.23 |
| 3.70 | −0.22 | −0.75 |
| 3.80 | 1.18 | 0.31 |
| 3.90 | 2.94 | 2.10 |
| 4.00 | 4.36 | 3.66 |
| 4.10 | 3.93 | 3.18 |
| 4.20 | 2.20 | 1.28 |
| 4.30 | 0.77 | −0.14 |
| 4.40 | −0.06 | −0.74 |
| 4.50 | −0.57 | −0.97 |
| 4.60 | −0.84 | −0.95 |
| 4.70 | −0.78 | −0.55 |
| 4.80 | −0.48 | 0.18 |
| 4.90 | −0.35 | 0.54 |
| 5.00 | −0.69 | 0.05 |
| 5.10 | −1.18 | −0.74 |
| 5.20 | −1.41 | −1.14 |
| 5.30 | −1.30 | −1.07 |
| 5.40 | −0.92 | −0.77 |
| 5.50 | −0.39 | −0.49 |
| 5.60 | −0.03 | −0.45 |
| 5.70 | −0.07 | −0.69 |
| 5.80 | −0.39 | −1.03 |
| 5.90 | −0.75 | −1.27 |
| 6.00 | −1.00 | −1.28 |
| 6.10 | −0.95 | −0.83 |
| 6.20 | −0.47 | 0.28 |
| 6.30 | 0.08 | 1.46 |
| 6.40 | 0.07 | 1.55 |
| 6.50 | −0.44 | 0.60 |
| 6.60 | −0.68 | −0.18 |
| 6.70 | −0.05 | −0.06 |
| 6.80 | 1.41 | 0.87 |
| 6.90 | 2.85 | 1.90 |
| 7.00 | 3.20 | 2.05 |
| 7.10 | 2.22 | 1.07 |
| 7.20 | 0.72 | −0.27 |
| 7.30 | −0.42 | −1.15 |
| 7.40 | −0.88 | −1.37 |
| 7.50 | −0.79 | −1.05 |
| 7.60 | −0.45 | −0.45 |
| 7.70 | −0.14 | 0.14 |
| 7.80 | 0.10 | 0.61 |
| 7.90 | 0.43 | 1.05 |
| 8.00 | 0.72 | 1.27 |

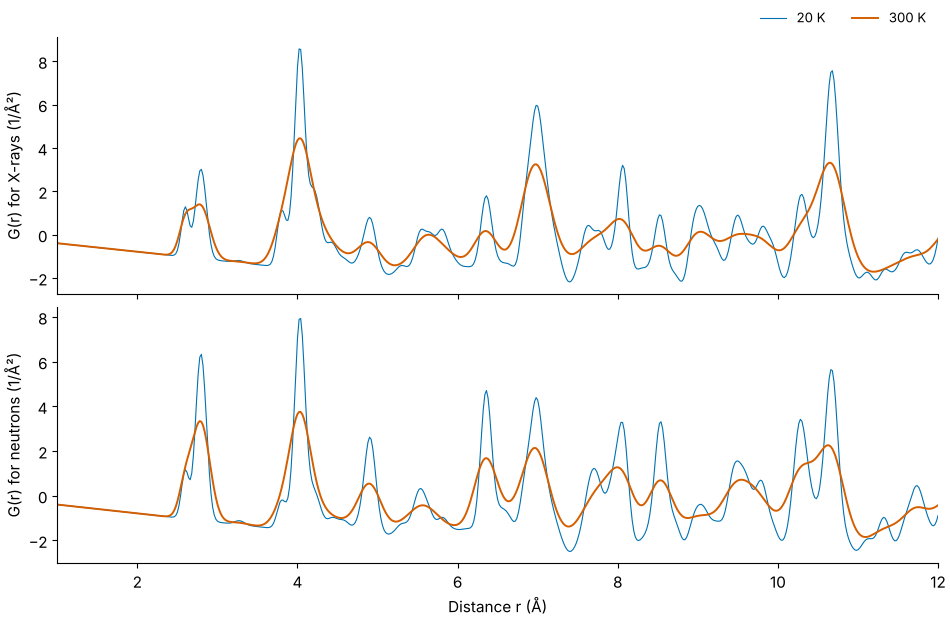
The reduced pair distribution function of S196 at 20 and 300 K, weighted for X-rays and for neutrons. The peaks' widths come from harmonic vibration alone, with no instrument's blur.

#### Kinetic energies and isotopes

An atom's kinetic energy K is half of its share of every mode's energy, and its mean force constant is its mass times its mean square angular frequency. K exceeds the classical 3kT/2 by an amount that, when hot, goes as the force constant over the mass, so among one element's sites the stiffest draws the heavy isotopes most. Modes too soft to count elsewhere are given their classical energy here. For a nominal isotope one unit heavier than the element's mean mass m, whether or not it has one, ln β = (K/kT − 3/2)/(m + 1), to first order in the mass. For the first site below at 300 K that is (40.154/25.852 − 1.5)/(55.84 + 1) = 0.94×10⁻³. Between two phases at equilibrium the difference of their 1000 ln β is the vibrational part of the fractionation, per thousand. In the heaviest elements the nucleus's size matters more.

| Element | Atoms | Nearest neighbour (Å) | K at 20 K (meV) | K at 300 K | K at 600 K | Force constant (N/m) | 1000 ln β at 300 K | At 600 K |
| --- | --- | --- | --- | --- | --- | --- | --- | --- |
| Fe | 1 | 2.826 | 12.153 | 40.154 | 78.249 | 61 | 0.94 | 0.24 |
| Fe | 1 | 2.825 | 12.196 | 40.163 | 78.253 | 62 | 0.94 | 0.24 |
| Ni | 1 | 2.761 | 12.745 | 40.239 | 78.291 | 69 | 0.95 | 0.24 |
| Ni | 1 | 2.765 | 12.630 | 40.212 | 78.278 | 67 | 0.93 | 0.23 |
| Zn | 1 | 2.591 | 13.636 | 40.657 | 78.506 | 99 | 1.10 | 0.28 |
| Zn | 1 | 2.589 | 13.621 | 40.654 | 78.504 | 99 | 1.09 | 0.28 |
| I | 1 | 2.826 | 8.105 | 39.402 | 77.869 | 63 | 0.19 | 0.05 |
| I | 1 | 2.825 | 8.168 | 39.411 | 77.873 | 64 | 0.19 | 0.05 |
| I | 1 | 2.591 | 8.404 | 39.576 | 77.958 | 81 | 0.24 | 0.06 |
| I | 1 | 2.765 | 8.335 | 39.425 | 77.880 | 65 | 0.20 | 0.05 |
| I | 1 | 2.764 | 8.356 | 39.428 | 77.882 | 66 | 0.20 | 0.05 |
| I | 1 | 2.761 | 8.422 | 39.439 | 77.888 | 67 | 0.20 | 0.05 |
| I | 1 | 2.826 | 8.177 | 39.412 | 77.874 | 64 | 0.19 | 0.05 |
| I | 1 | 2.589 | 8.481 | 39.589 | 77.965 | 82 | 0.25 | 0.06 |
| I | 1 | 2.605 | 8.346 | 39.554 | 77.947 | 79 | 0.23 | 0.06 |
| I | 1 | 2.610 | 8.288 | 39.543 | 77.941 | 78 | 0.23 | 0.06 |
| I | 1 | 2.769 | 8.274 | 39.416 | 77.876 | 64 | 0.19 | 0.05 |
| I | 1 | 2.828 | 8.080 | 39.397 | 77.867 | 63 | 0.19 | 0.05 |

### Limits

As a test, six supercells were drawn from the harmonic phonons' own distribution of displacements, with zero-point motion. This is the rms force that the harmonic constants miss in them, as a share of the whole, at the first of 100, 300 and 600 K where it passes 40%. A large share need not shift an element's mean frequency much.

| T (K) | All atoms of S196 | Fe | Ni | Zn | I |
| --- | --- | --- | --- | --- | --- |
| 600 | 47% | 55% | 47% | 44% | 45% |

The motion is harmonic, so the peaks are symmetric. These values have no error bar of their own. The potential has no spins, so magnetic order, its heat capacity and its coupling to the lattice are left out. In S196 47% of the rms force at 600 K isn't harmonic, so its values at that temperature and above are rough. No separate long-range electric term is added to the phonons, so the splitting of longitudinal from transverse optical modes is missing at Γ and rough near it.

## Optical properties of ZnFeNiI6 in polymorph S196

It is one ordered structure, in space group P1.

#### Set-up

The cell has 18 atoms, and these vectors in Å, which fix the axes x, y and z and all fractional coordinates: a₁ = (4.0259, -0.0007, 0.0035); a₂ = (-0.0007, 7.0491, 0.0061); a₃ = (2.0112, 3.2857, 20.5181). The ground state is that of r²SCAN+rVV10 in VASP, at 600 eV on a 6×4×1 mesh, with 176 valence electrons. A Hubbard U − J of 2.2 eV on the d shell of Fe and 2.3 eV on the d shell of Ni is added, as calculated in VASP for this composition, chosen within the range tried to match HSE06's moment, and the structure is kept as it was relaxed, without a U and with the relaxation's own spins. The spins are in the lowest collinear order that was found for a cell of 18 atoms, with opposed sublattices.

```
       N       E                     dE             d eps       ncg     rms          rms(c)
DAV:   1     0.306971726947E+04    0.30697E+04   -0.71770E+04  8290   0.269E+03
DAV:   2     0.414134268019E+03   -0.26556E+04   -0.25142E+04  9590   0.107E+03
DAV:   3    -0.260328652017E+03   -0.67446E+03   -0.63048E+03 12280   0.664E+02
DAV:   4    -0.382037243935E+03   -0.12171E+03   -0.11726E+03 12320   0.315E+02
DAV:   5    -0.405903470098E+03   -0.23866E+02   -0.23251E+02 12280   0.140E+02
DAV:   6    -0.412144088183E+03   -0.62406E+01   -0.60930E+01 12320   0.826E+01    0.406E+01
DAV:   7    -0.364137912123E+03    0.48006E+02   -0.17437E+02 11110   0.270E+02    0.280E+01
DAV:   8    -0.365716977420E+03   -0.15791E+01   -0.27379E+01 11600   0.150E+02    0.418E+01
DAV:   9    -0.365179834638E+03    0.53714E+00   -0.39780E+01 11280   0.940E+01    0.190E+01
DAV:  10    -0.365280031880E+03   -0.10020E+00   -0.28414E+00 11480   0.569E+01    0.114E+01
DAV:  11    -0.366491484422E+03   -0.12115E+01   -0.27741E+00 11250   0.470E+01    0.100E+01
DAV:  12    -0.366971169521E+03   -0.47969E+00   -0.30200E+00 11470   0.278E+01    0.952E+00
DAV:  13    -0.367439633357E+03   -0.46846E+00   -0.29053E+00 12060   0.249E+01    0.616E+00
DAV:  14    -0.367833760428E+03   -0.39413E+00   -0.61735E-01 12220   0.119E+01    0.498E+00
DAV:  15    -0.368096360342E+03   -0.26260E+00   -0.43623E-01 11710   0.180E+01    0.267E+00
DAV:  16    -0.368118641107E+03   -0.22281E-01   -0.14040E-01 12300   0.866E+00    0.183E+00
DAV:  17    -0.368123921245E+03   -0.52801E-02   -0.51270E-02 12320   0.711E+00    0.111E+00
DAV:  18    -0.368119050798E+03    0.48704E-02   -0.25046E-02 12260   0.471E+00    0.836E-01
DAV:  19    -0.368108716071E+03    0.10335E-01   -0.21980E-02 12100   0.507E+00    0.632E-01
DAV:  20    -0.368098080582E+03    0.10635E-01   -0.37088E-02 11940   0.598E+00    0.402E-01
DAV:  21    -0.368096261072E+03    0.18195E-02   -0.35967E-02 12010   0.329E+00    0.321E-01
DAV:  22    -0.368097102330E+03   -0.84126E-03   -0.10358E-02 11660   0.688E-01    0.431E-01
DAV:  23    -0.368096802062E+03    0.30027E-03   -0.13154E-03 12270   0.659E-01    0.449E-01
DAV:  24    -0.368096250045E+03    0.55202E-03   -0.54204E-03 11870   0.216E+00    0.603E-01
DAV:  25    -0.368096808085E+03   -0.55804E-03   -0.44331E-03 12210   0.834E-01    0.883E-01
DAV:  26    -0.368097118282E+03   -0.31020E-03   -0.99088E-04 12040   0.401E-01    0.112E+00
DAV:  27    -0.368096711947E+03    0.40633E-03   -0.26854E-04 12030   0.344E-01    0.913E-01
DAV:  28    -0.368096150633E+03    0.56131E-03   -0.42914E-03 11020   0.939E-01    0.168E-01
DAV:  29    -0.368096357340E+03   -0.20671E-03   -0.44928E-03 12030   0.137E+00    0.398E-01
DAV:  30    -0.368096763384E+03   -0.40604E-03   -0.27858E-03 12190   0.856E-01    0.489E-01
DAV:  31    -0.368097007247E+03   -0.24386E-03   -0.13157E-03 12160   0.554E-01    0.343E-01
DAV:  32    -0.368097250193E+03   -0.24295E-03   -0.12583E-03 11980   0.653E-01    0.172E-01
DAV:  33    -0.368097548361E+03   -0.29817E-03   -0.12629E-03 12200   0.554E-01    0.935E-02
DAV:  34    -0.368097674927E+03   -0.12657E-03   -0.31428E-04 10420   0.222E-01    0.806E-02
DAV:  35    -0.368097949710E+03   -0.27478E-03   -0.80079E-04 11710   0.441E-01    0.242E-01
DAV:  36    -0.368098545204E+03   -0.59549E-03   -0.73019E-03 11220   0.913E-01    0.187E-01
DAV:  37    -0.368098801255E+03   -0.25605E-03   -0.11747E-03 11370   0.256E-01    0.229E-01
DAV:  38    -0.368099068544E+03   -0.26729E-03   -0.23784E-03  9870   0.519E-01    0.165E-01
DAV:  39    -0.368099406347E+03   -0.33780E-03   -0.48517E-03 11930   0.824E-01    0.120E-01
DAV:  40    -0.368099711908E+03   -0.30556E-03   -0.44962E-03 11610   0.654E-01    0.136E-01
DAV:  41    -0.368099897313E+03   -0.18540E-03   -0.17446E-03 10340   0.525E-01    0.579E-02
DAV:  42    -0.368100061957E+03   -0.16464E-03   -0.39648E-03 11340   0.617E-01    0.531E-02
DAV:  43    -0.368100141592E+03   -0.79635E-04   -0.39961E-04 10800   0.111E-01    0.567E-02
DAV:  44    -0.368100168346E+03   -0.26754E-04   -0.15496E-04  6550   0.120E-01    0.530E-02
DAV:  45    -0.368100226193E+03   -0.57847E-04   -0.65697E-04  8190   0.242E-01    0.528E-02
DAV:  46    -0.368100307550E+03   -0.81357E-04   -0.32966E-03 10800   0.662E-01    0.367E-02
DAV:  47    -0.368100370711E+03   -0.63161E-04   -0.56198E-04 10210   0.196E-01    0.320E-02
DAV:  48    -0.368100394309E+03   -0.23598E-04   -0.10870E-04  7460   0.109E-01    0.277E-02
DAV:  49    -0.368100411567E+03   -0.17258E-04   -0.79248E-05  5600   0.809E-02    0.280E-02
DAV:  50    -0.368100397556E+03    0.14011E-04   -0.48719E-05  5190   0.907E-02    0.274E-02
DAV:  51    -0.368100324112E+03    0.73444E-04   -0.11670E-03  8990   0.362E-01    0.295E-02
DAV:  52    -0.368100413761E+03   -0.89649E-04   -0.85070E-04  8780   0.292E-01    0.305E-02
DAV:  53    -0.368100507626E+03   -0.93865E-04   -0.17645E-03 10750   0.388E-01    0.374E-02
DAV:  54    -0.368100571207E+03   -0.63581E-04   -0.65076E-04  8680   0.217E-01    0.376E-02
DAV:  55    -0.368100597419E+03   -0.26213E-04   -0.13115E-04  7140   0.941E-02    0.430E-02
DAV:  56    -0.368100637431E+03   -0.40011E-04   -0.34642E-04  7320   0.163E-01    0.404E-02
DAV:  57    -0.368100670235E+03   -0.32804E-04   -0.18706E-04  7580   0.122E-01    0.400E-02
DAV:  58    -0.368100703584E+03   -0.33349E-04   -0.25010E-04  7930   0.129E-01    0.399E-02
DAV:  59    -0.368100774828E+03   -0.71244E-04   -0.14419E-03  8940   0.337E-01    0.288E-02
DAV:  60    -0.368100805974E+03   -0.31146E-04   -0.17158E-04  7810   0.918E-02    0.307E-02
DAV:  61    -0.368100699943E+03    0.10603E-03   -0.16057E-03  8810   0.373E-01    0.384E-02
DAV:  62    -0.368100749429E+03   -0.49485E-04   -0.22210E-04  6330   0.147E-01    0.325E-02
DAV:  63    -0.368100801129E+03   -0.51700E-04   -0.55818E-04  7520   0.210E-01    0.293E-02
DAV:  64    -0.368100919694E+03   -0.11857E-03   -0.61125E-03 10960   0.697E-01    0.210E-02
DAV:  65    -0.368101093591E+03   -0.17390E-03   -0.12050E-02 11550   0.956E-01    0.263E-02
DAV:  66    -0.368101198409E+03   -0.10482E-03   -0.54943E-04 10740   0.106E-01    0.204E-02
DAV:  67    -0.368101190343E+03    0.80656E-05   -0.11952E-04  6210   0.116E-01    0.221E-02
DAV:  68    -0.368101198291E+03   -0.79479E-05   -0.15116E-05  5170   0.467E-02    0.219E-02
DAV:  69    -0.368101167150E+03    0.31141E-04   -0.15919E-04  6050   0.141E-01    0.209E-02
DAV:  70    -0.368101170280E+03   -0.31296E-05   -0.95948E-06  5530   0.252E-02
   1 F= -.36810117E+03 E0= -.36810117E+03  d E =-.118192E-60  mag=     3.9996
```

Its density was then held while many empty bands were found on other meshes. ε₂ is the sum of the squared dipoles of all the vertical transitions at each energy, integrated by tetrahedra, and ε₁ follows from it by the Kramers–Kronig relation. This treats electrons and holes as independent, so it has no excitons, no local fields and no transitions that need a phonon. These are the optical run's main settings.

```
ENCUT = 600
NBANDS = 261
ISMEAR = -5
SIGMA = 0.03
ISPIN = 2
LDAU = True
LDAUL = 2 2 -1 -1
LDAUU = 2.2 2.3 0.0 0.0
METAGGA = R2SCAN
LUSE_VDW = True
BPARAM = 11.95
CPARAM = 0.0093
ICHARG = 11
LOPTICS = True
OMEGAMAX = 120
NEDOS = 12001
CSHIFT = 1e-06
```

#### Convergence

On the 4×2×1 mesh VASP's real part begins with the static tensor:

```
  frequency dependent      REAL DIELECTRIC FUNCTION (independent particle, no local field effects) density-density
     E(ev)        X           Y           Z          XY          YZ          ZX
    0.000000    5.694715    5.513859    5.043057    0.017433   -0.078354   -0.004945
```

On the 6×3×2 mesh VASP's real part begins with the static tensor:

```
  frequency dependent      REAL DIELECTRIC FUNCTION (independent particle, no local field effects) density-density
     E(ev)        X           Y           Z          XY          YZ          ZX
    0.000000    5.492056    5.478678    5.022173    0.015412   -0.077248   -0.007225
```

| Mesh | Distinct points | Bands | Complete to (eV) | Least direct gap (eV) | ε₁(0) along x | Along y | Along z | Mean |
| --- | --- | --- | --- | --- | --- | --- | --- | --- |
| 4×2×1 | 6 | 280 | 24.52 | 1.722 | 5.695 | 5.514 | 5.043 | 5.417 |
| 6×3×2 | 20 | 300 | 26.09 | 1.722 | 5.492 | 5.479 | 5.022 | 5.331 |

A run is complete up to its top band's lowest level, measured from the valence top. VASP rounds the number of bands up to suit its processors, so two meshes can have unlike numbers. The finer mesh is the one used from here on. As a check, the static limit was also summed directly from the dipoles at the mesh's points, as ε = 1 + (8π e²/V) Σ w r²/ΔE, where r² is the squared dipole as a mean over x, y and z, with e² = 14.400 eV Å, V = 582.16 Å³ and w each point's weight with its spins. That gives 5.363, against 5.331 from VASP. Up to 22 eV, where both runs are complete, this sum is 5.467 on the coarser mesh and 5.335 on the finer. The table shows how this sum and the oscillator strengths build up with the transitions' energy.

| Up to (eV) | ε₁(0) so far | Electrons' worth of strength |
| --- | --- | --- |
| 2 | 1.001 | 0.00 |
| 3 | 1.290 | 0.84 |
| 4 | 1.622 | 2.57 |
| 5 | 2.059 | 6.40 |
| 6 | 2.751 | 15.36 |
| 7 | 3.444 | 27.78 |
| 8 | 4.077 | 42.74 |
| 9 | 4.515 | 55.99 |
| 10 | 4.815 | 67.37 |
| 12 | 5.085 | 80.84 |
| 14 | 5.202 | 89.02 |
| 16 | 5.263 | 94.79 |
| 18 | 5.298 | 98.96 |
| 20 | 5.320 | 102.40 |
| 22 | 5.335 | 105.03 |
| 24 | 5.344 | 107.16 |
| 26 | 5.351 | 108.88 |
| 28 | 5.355 | 110.21 |
| 30 | 5.357 | 111.01 |
| all | 5.363 | 117.45 |

A complete set of bands would give about the cell's 176 electrons, so 59 are missing, all in transitions above 26.09 eV. One electron's strength at the energy ΔE adds (4π e² ħ²/mV)/ΔE² = 2.37 eV²/ΔE² to the static permittivity. So the permittivity here is too low, by at most 59 × 2.37/26.09² = 0.20, and by less as far as those transitions lie higher.

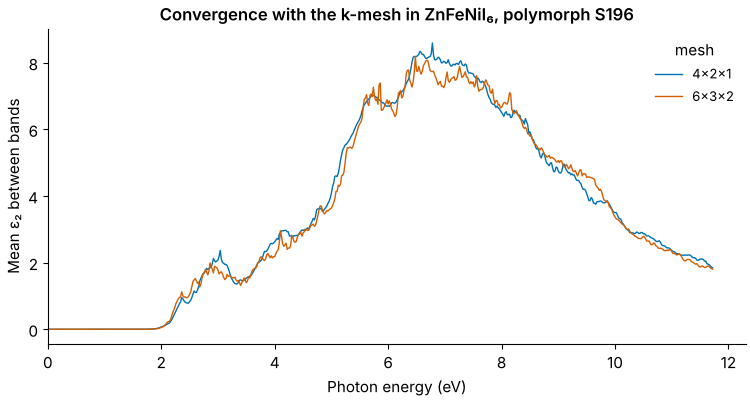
The mean ε₂ of transitions between bands on each k-mesh, as calculated, with no shift and no further smoothing.

#### The gap

The band edges were sought on the finer mesh and in a further run at the held density, at Γ and at the points where the band edges lay without a U. These are VASP's levels in eV round the gap, where the edges and the least direct gap lie.

```
 spin component 1
 k-point     1 :       0.0000    0.0000    0.0000
  band No.  band energies     occupation
     89       3.0557      1.00000
     90       3.1464      1.00000
     91       5.1493      0.00000
     92       5.2339      0.00000
 spin component 2
 k-point     1 :       0.0000    0.0000    0.0000
  band No.  band energies     occupation
     85       3.0388      1.00000
     86       3.1441      1.00000
     87       4.8659      0.00000
     88       5.2882      0.00000
```

So r²SCAN+rVV10+U has the valence top at Γ, spin 1 and the conduction bottom at Γ, spin 2, and its gap is 4.8659 − 3.1464 = 1.720 eV. The least direct gap is 1.722 eV, at Γ, spin 2.

A semilocal functional tends to make gaps too narrow, so the levels were calculated again in the hybrid HSE06, with no U. A gap needs fewer k-points than a spectrum does. It was run at 500 eV on a 4×2×1 mesh, with the points where the band edges lay without a U added at no weight where the mesh lacks them. r²SCAN+U was run first with the same settings and no rVV10, to give the starting orbitals and a gap to compare with.

```
 spin component 1
 k-point     1 :       0.0000    0.0000    0.0000
  band No.  band energies     occupation
     89       3.0518      1.00000
     90       3.1456      1.00000
     91       5.1678      0.00000
     92       5.2415      0.00000
 k-point     2 :       0.2500    0.0000    0.0000
  band No.  band energies     occupation
     89       2.6860      1.00000
     90       2.7994      1.00000
     91       4.9733      0.00000
     92       5.0244      0.00000
 k-point     3 :       0.5000    0.0000    0.0000
  band No.  band energies     occupation
     89       2.5065      1.00000
     90       2.5581      1.00000
     91       4.8902      0.00000
     92       4.9224      0.00000
 k-point     4 :       0.0000    0.5000    0.0000
  band No.  band energies     occupation
     89       2.9077      1.00000
     90       3.0202      1.00000
     91       4.9287      0.00000
     92       4.9570      0.00000
 k-point     5 :       0.2500    0.5000    0.0000
  band No.  band energies     occupation
     89       2.6343      1.00000
     90       2.7024      1.00000
     91       4.9657      0.00000
     92       4.9915      0.00000
 k-point     6 :       0.5000    0.5000    0.0000
  band No.  band energies     occupation
     89       2.7377      1.00000
     90       2.7616      1.00000
     91       5.1621      0.00000
     92       5.1756      0.00000
 k-point     7 :       0.3333    0.0000    0.0000
  band No.  band energies     occupation
     89       2.5270      1.00000
     90       2.6705      1.00000
     91       4.9895      0.00000
     92       5.0371      0.00000
 spin component 2
 k-point     1 :       0.0000    0.0000    0.0000
  band No.  band energies     occupation
     85       3.0385      1.00000
     86       3.1437      1.00000
     87       4.9315      0.00000
     88       5.1920      0.00000
 k-point     2 :       0.2500    0.0000    0.0000
  band No.  band energies     occupation
     85       2.7928      1.00000
     86       2.9497      1.00000
     87       5.3599      0.00000
     88       5.4439      0.00000
 k-point     3 :       0.5000    0.0000    0.0000
  band No.  band energies     occupation
     85       2.8614      1.00000
     86       2.8918      1.00000
     87       5.5370      0.00000
     88       5.5484      0.00000
 k-point     4 :       0.0000    0.5000    0.0000
  band No.  band energies     occupation
     85       2.9167      1.00000
     86       3.0189      1.00000
     87       5.0522      0.00000
     88       5.1154      0.00000
 k-point     5 :       0.2500    0.5000    0.0000
  band No.  band energies     occupation
     85       2.7631      1.00000
     86       2.7926      1.00000
     87       5.4391      0.00000
     88       5.5153      0.00000
 k-point     6 :       0.5000    0.5000    0.0000
  band No.  band energies     occupation
     85       2.7066      1.00000
     86       2.7379      1.00000
     87       5.2601      0.00000
     88       5.3931      0.00000
 k-point     7 :       0.3333    0.0000    0.0000
  band No.  band energies     occupation
     85       2.8039      1.00000
     86       2.9445      1.00000
     87       5.4546      0.00000
     88       5.5108      0.00000
```

Its gap is 4.8902 − 3.1456 = 1.745 eV, and its least direct gap among these few points 1.788 eV. The hybrid then took these settings and cycles.

```
ENCUT = 500
NBANDS = 105
ISPIN = 2
GGA = PE
LHFCALC = True
HFSCREEN = 0.20787
PRECFOCK = Fast
```

```
       N       E                     dE             d eps       ncg     rms          rms(c)
DAV:   1    -0.726633271946E+02   -0.72663E+02   -0.27438E+00  5370   0.244E+01    0.112E+00
DAV:   2    -0.726889273038E+02   -0.25600E-01   -0.34317E-01  5385   0.910E+00    0.699E-01
DAV:   3    -0.726939962226E+02   -0.50689E-02   -0.71617E-02  5805   0.386E+00    0.547E-01
DAV:   4    -0.726936783255E+02    0.31790E-03   -0.10865E-02  4680   0.224E+00    0.392E-01
DAV:   5    -0.726932648964E+02    0.41343E-03   -0.49953E-03  4590   0.136E+00    0.297E-01
DAV:   6    -0.726930831210E+02    0.18178E-03   -0.56398E-04  2460   0.448E-01    0.228E-01
DAV:   7    -0.726929295174E+02    0.15360E-03   -0.32352E-04  2115   0.493E-01
   1 F= -.72692930E+02 E0= -.72692930E+02  d E =-.115047-101  mag=     4.0000
```

These are its levels at every point that was run.

```
 spin component 1
 k-point     1 :       0.0000    0.0000    0.0000
  band No.  band energies     occupation
     89       2.6904      1.00000
     90       2.7562      1.00000
     91       5.4264      0.00000
     92       5.4876      0.00000
 k-point     2 :       0.2500    0.0000    0.0000
  band No.  band energies     occupation
     89       2.3140      1.00000
     90       2.4437      1.00000
     91       5.1846      0.00000
     92       5.2266      0.00000
 k-point     3 :       0.5000    0.0000    0.0000
  band No.  band energies     occupation
     89       2.1206      1.00000
     90       2.1726      1.00000
     91       5.0960      0.00000
     92       5.1284      0.00000
 k-point     4 :       0.0000    0.5000    0.0000
  band No.  band energies     occupation
     89       2.5499      1.00000
     90       2.6148      1.00000
     91       5.1296      0.00000
     92       5.1592      0.00000
 k-point     5 :       0.2500    0.5000    0.0000
  band No.  band energies     occupation
     89       2.2597      1.00000
     90       2.3262      1.00000
     91       5.1697      0.00000
     92       5.1963      0.00000
 k-point     6 :       0.5000    0.5000    0.0000
  band No.  band energies     occupation
     89       2.3670      1.00000
     90       2.3883      1.00000
     91       5.4137      0.00000
     92       5.4294      0.00000
 k-point     7 :       0.3333    0.0000    0.0000
  band No.  band energies     occupation
     89       2.1498      1.00000
     90       2.2968      1.00000
     91       5.2006      0.00000
     92       5.2623      0.00000
 spin component 2
 k-point     1 :       0.0000    0.0000    0.0000
  band No.  band energies     occupation
     85       2.6308      1.00000
     86       2.7521      1.00000
     87       5.1592      0.00000
     88       5.5267      0.00000
 k-point     2 :       0.2500    0.0000    0.0000
  band No.  band energies     occupation
     85       2.2475      1.00000
     86       2.4146      1.00000
     87       5.7296      0.00000
     88       5.7968      0.00000
 k-point     3 :       0.5000    0.0000    0.0000
  band No.  band energies     occupation
     85       2.1652      1.00000
     86       2.1753      1.00000
     87       5.8795      0.00000
     88       5.8839      0.00000
 k-point     4 :       0.0000    0.5000    0.0000
  band No.  band energies     occupation
     85       2.4938      1.00000
     86       2.6075      1.00000
     87       5.3249      0.00000
     88       5.3871      0.00000
 k-point     5 :       0.2500    0.5000    0.0000
  band No.  band energies     occupation
     85       2.2393      1.00000
     86       2.2632      1.00000
     87       5.8106      0.00000
     88       5.9031      0.00000
 k-point     6 :       0.5000    0.5000    0.0000
  band No.  band energies     occupation
     85       2.2807      1.00000
     86       2.3085      1.00000
     87       5.5706      0.00000
     88       5.7134      0.00000
 k-point     7 :       0.3333    0.0000    0.0000
  band No.  band energies     occupation
     85       2.2086      1.00000
     86       2.3486      1.00000
     87       5.8221      0.00000
     88       5.8436      0.00000
```

The valence top lies at Γ in spin 1 and the conduction bottom at (0.5, 0, 0) in spin 1, so the gap is 5.0960 − 2.7562 = 2.340 eV. Among these points the least direct gap is 2.407 eV, at Γ. At the same settings the hybrid thus changes the gap by +0.595 eV. Those settings, with no rVV10, a lower cutoff and fewer points, take the gap from r²SCAN+rVV10+U's 1.720 to 1.745 eV, which no error bar here covers. Against the gap of the spectrum's own bands, HSE06's lies 2.3398 − 1.7195 = 0.6203 eV higher. Moving all their empty levels up by that puts their least direct gap at 1.722 + 0.620 = 2.34 eV.

These are the gaps within each spin, from the levels of those two runs.

| Spin | r²SCAN+U (eV) | HSE06 (eV) | Change |
| --- | --- | --- | --- |
| 1 | 1.745 | 2.340 | +0.595 |
| 2 | 1.788 | 2.407 | +0.619 |

For an error bar both were run again on a 3×2×1 mesh. First r²SCAN+U, then HSE06:

```
 spin component 1
 k-point     1 :       0.0000    0.0000    0.0000
  band No.  band energies     occupation
     89       3.0695      1.00000
     90       3.1517      1.00000
     91       5.1900      0.00000
     92       5.2384      0.00000
 spin component 1
 k-point     3 :       0.0000    0.5000    0.0000
  band No.  band energies     occupation
     89       2.9559      1.00000
     90       3.0268      1.00000
     91       4.9503      0.00000
     92       4.9798      0.00000
```

```
 spin component 1
 k-point     1 :       0.0000    0.0000    0.0000
  band No.  band energies     occupation
     89       2.6961      1.00000
     90       2.7525      1.00000
     91       5.4502      0.00000
     92       5.4739      0.00000
 spin component 1
 k-point     3 :       0.0000    0.5000    0.0000
  band No.  band energies     occupation
     89       2.5859      1.00000
     90       2.6152      1.00000
     91       5.1547      0.00000
     92       5.1844      0.00000
```

Here the gaps are 4.9503 − 3.1517 = 1.799 eV and 5.1547 − 2.7525 = 2.402 eV, so the hybrid's change is +0.604 eV. HSE06's gaps on the two meshes differ by |2.3398 − 2.4022| = 0.0624 eV.

Heavy atoms' orbitals make up part of the band edges, so r²SCAN+U was also run with spinors and spin–orbit coupling, self-consistently on a 3×2×1 mesh with the points where the band edges lay without a U added, and with the spins along z. These are the edges without the coupling, and then with it, where each level holds one electron.

```
 spin component 1
 k-point     1 :       0.0000    0.0000    0.0000
  band No.  band energies     occupation
     89       3.0696      1.00000
     90       3.1517      1.00000
     91       5.1908      0.00000
     92       5.2392      0.00000
 spin component 1
 k-point     3 :       0.0000    0.5000    0.0000
  band No.  band energies     occupation
     89       2.9559      1.00000
     90       3.0268      1.00000
     91       4.9510      0.00000
     92       4.9806      0.00000
```

```
 k-point     1 :       0.0000    0.0000    0.0000
  band No.  band energies     occupation
    173       3.2005      1.00000
    174       3.3499      1.00000
    175       3.4235      1.00000
    176       3.4307      1.00000
    177       5.1193      0.00000
    178       5.1873      0.00000
    179       5.1952      0.00000
    180       5.2606      0.00000
 k-point     4 :       0.0000    0.5000    0.0000
  band No.  band energies     occupation
    173       3.0222      1.00000
    174       3.0341      1.00000
    175       3.0788      1.00000
    176       3.1109      1.00000
    177       4.9649      0.00000
    178       4.9909      0.00000
    179       5.2596      0.00000
    180       5.2742      0.00000
```

The gap goes from 4.9510 − 3.1517 = 1.799 eV to 4.9649 − 3.4307 = 1.534 eV, a change of -0.265 eV. Added to HSE06's gap, that gives 2.07 eV. The spectrum below leaves the coupling out.

#### Which transitions are allowed

A transition's oscillator strength along an axis is f = ΔE |r|² / (ħ²/2m), with r the dipole between its two states, read from VASP's file WAVEDER. It is added up over degenerate levels, for one spin. ħ²/2m is 3.810 eV Å². Here and below, physical constants are CODATA's. V1 is the highest filled band and C1 the lowest empty one. Here a transition counts as allowed if f reaches 0.05 along some axis, as forbidden if it stays under 0.001, and as weak in between. These are the lowest at the points of the further run, among those from at most the 11 highest filled bands to at most the 7 lowest empty ones, with r²SCAN+rVV10+U's own energies.

At Γ:

| ΔE (eV) | Spin | From | To | r² along x, y, z (Å²) | f along x | f along y | f along z | Kind |
| --- | --- | --- | --- | --- | --- | --- | --- | --- |
| 1.722 | 2 | V1 (I p 93%) | C1 (Fe d 95%) | 0.0000, 0.0000, 0.0000 | 0.0000 | 0.0000 | 0.0000 | forbidden |
| 1.827 | 2 | V2 (I p 97%) | C1 (Fe d 95%) | 0.0023, 0.0001, 0.0000 | 0.0011 | 0.0000 | 0.0000 | weak |
| 1.875 | 2 | V3 (I p 91%) | C1 (Fe d 95%) | 0.0001, 0.0134, 0.0000 | 0.0001 | 0.0066 | 0.0000 | weak |
| 2.003 | 1 | V1 (I p 93%) | C1 (Ni d 86% and I p 11%) | 0.0016, 0.0000, 0.0000 | 0.0008 | 0.0000 | 0.0000 | forbidden |
| 2.046 | 2 | V4 (Fe d 88% and I p 11%) | C1 (Fe d 95%) | 0.0005, 0.0000, 0.0000 | 0.0003 | 0.0000 | 0.0000 | forbidden |
| 2.060 | 2 | V5 (I p 78% and Ni d 17%) | C1 (Fe d 95%) | 0.0136, 0.0002, 0.0001 | 0.0073 | 0.0001 | 0.0000 | weak |
| 2.088 | 1 | V1 (I p 93%) | C2 (Ni d 78% and I p 21%) | 0.0000, 0.0000, 0.0002 | 0.0000 | 0.0000 | 0.0001 | forbidden |
| 2.094 | 1 | V2 (I p 84% and Fe d 14%) | C1 (Ni d 86% and I p 11%) | 0.0001, 0.0001, 0.0000 | 0.0000 | 0.0000 | 0.0000 | forbidden |
| 2.098 | 2 | V6 (I p 82% and Ni d 17%) | C1 (Fe d 95%) | 0.0000, 0.0252, 0.0019 | 0.0000 | 0.0139 | 0.0010 | weak |
| 2.113 | 1 | V3 (I p 88%) | C1 (Ni d 86% and I p 11%) | 0.0007, 0.0008, 0.0000 | 0.0004 | 0.0005 | 0.0000 | forbidden |
| 2.129 | 1 | V4 (I p 85% and Fe d 12%) | C1 (Ni d 86% and I p 11%) | 0.0010, 0.0009, 0.0000 | 0.0006 | 0.0005 | 0.0000 | forbidden |
| 2.139 | 1 | V1 (I p 93%) | C3 (Ni d 76% and I p 23%) | 0.0087, 0.0000, 0.0000 | 0.0049 | 0.0000 | 0.0000 | weak |

At (0.333, 0, 0):

| ΔE (eV) | Spin | From | To | r² along x, y, z (Å²) | f along x | f along y | f along z | Kind |
| --- | --- | --- | --- | --- | --- | --- | --- | --- |
| 2.298 | 1 | V1 (I p 85%) | C1 (Ni d 84% and I p 13%) | 0.0034, 0.1665, 0.1237 | 0.0021 | 0.1004 | 0.0746 | allowed |
| 2.349 | 1 | V1 (I p 85%) | C2 (Ni d 86% and I p 12%) | 0.0006, 0.0145, 0.0219 | 0.0004 | 0.0089 | 0.0135 | weak |
| 2.354 | 1 | V1 (I p 85%) | C3 (Ni d 86% and I p 12%) | 0.0005, 0.0012, 0.0030 | 0.0003 | 0.0007 | 0.0019 | weak |
| 2.431 | 1 | V1 (I p 85%) | C4 (Ni d 83% and I p 14%) | 0.0117, 0.0083, 0.0200 | 0.0075 | 0.0053 | 0.0128 | weak |
| 2.435 | 2 | V1 (Fe d 79% and I p 20%) | C1 (Fe d 95%) | 0.0116, 0.1252, 0.0001 | 0.0074 | 0.0800 | 0.0000 | allowed |
| 2.463 | 1 | V2 (I p 84%) | C1 (Ni d 84% and I p 13%) | 0.0138, 0.2668, 0.0060 | 0.0089 | 0.1725 | 0.0039 | allowed |
| 2.514 | 1 | V2 (I p 84%) | C2 (Ni d 86% and I p 12%) | 0.0020, 0.0218, 0.0027 | 0.0014 | 0.0144 | 0.0018 | weak |
| 2.519 | 1 | V2 (I p 84%) | C3 (Ni d 86% and I p 12%) | 0.0057, 0.0022, 0.0029 | 0.0038 | 0.0014 | 0.0019 | weak |
| 2.551 | 2 | V1 (Fe d 79% and I p 20%) | C2 (Fe d 96%) | 0.0001, 0.0494, 0.0097 | 0.0001 | 0.0331 | 0.0065 | weak |
| 2.558 | 2 | V2 (Fe d 94%) | C1 (Fe d 95%) | 0.0030, 0.0000, 0.0002 | 0.0020 | 0.0000 | 0.0001 | weak |
| 2.584 | 1 | V3 (I p 82% and Fe d 12%) | C1 (Ni d 84% and I p 13%) | 0.0137, 0.1764, 0.0024 | 0.0093 | 0.1196 | 0.0016 | allowed |
| 2.596 | 1 | V2 (I p 84%) | C4 (Ni d 83% and I p 14%) | 0.1103, 0.0123, 0.0741 | 0.0752 | 0.0084 | 0.0505 | allowed |

The lowest transition, at Γ, goes from I p 93% to Fe d 95%. It is forbidden. The lowest allowed one at the points listed lies 0.576 eV higher, at (0.333, 0, 0).

#### The spectrum

These are rows of VASP's imaginary part, every 0.1 eV and then every 0.5, on the 6×3×2 mesh, from just under the gap, before any shift.

```
  frequency dependent IMAGINARY DIELECTRIC FUNCTION (independent particle, no local field effects) density-density
     E(ev)      X         Y         Z        XY        YZ        ZX
    1.500000    0.000000    0.000000    0.000000    0.000000    0.000000    0.000000
    1.600000    0.000000    0.000000    0.000000    0.000000    0.000000    0.000000
    1.700000    0.000000    0.000000    0.000000    0.000000    0.000000    0.000000
    1.800000    0.001212    0.007643    0.000143    0.002028    0.001002    0.000330
    1.900000    0.020076    0.017927    0.001871    0.004171    0.002605    0.001112
    2.000000    0.099373    0.042159    0.019016   -0.002311    0.015015   -0.003148
    2.100000    0.425707    0.107626    0.081565    0.021950    0.056202    0.013986
    2.200000    0.652643    0.598065    0.216624    0.031372    0.098004    0.011113
    2.300000    0.867345    1.541220    0.324975    0.095134   -0.011085    0.012062
    2.400000    0.933057    1.495855    0.494421    0.068604    0.025693    0.018397
    2.500000    1.408600    1.034490    0.681749   -0.001550   -0.053218   -0.006447
    2.600000    2.599275    1.122388    0.841294   -0.055315   -0.004429    0.000524
    2.700000    1.645792    1.521664    0.869030   -0.012148   -0.014838   -0.050600
    2.800000    1.864231    2.077149    1.240784   -0.055843   -0.021876    0.018793
    2.900000    1.743674    2.111403    1.616777   -0.060370   -0.229179    0.001702
    3.000000    1.862033    1.947887    1.590157   -0.050500    0.092043    0.007033
    3.100000    1.808440    1.681860    1.183555   -0.064447    0.103185   -0.022298
    3.200000    1.941745    1.682998    1.172051   -0.000697   -0.018774   -0.022850
    3.300000    1.813263    1.798936    1.073503    0.038889   -0.078582   -0.003390
    3.400000    1.571651    1.330746    0.984754    0.117664   -0.148583   -0.069978
    3.500000    1.802188    1.389901    0.966546    0.164198   -0.218553   -0.138857
    3.600000    2.279116    1.940673    1.064451    0.193144   -0.022495   -0.073590
    3.700000    2.873090    2.076740    1.277114    0.112542    0.006903   -0.251534
    3.800000    2.668377    2.391314    1.197441    0.145107    0.056315   -0.100451
    3.900000    2.732307    2.346048    1.508151    0.207254   -0.089507   -0.160636
    4.000000    2.750839    2.275528    1.489623    0.164942    0.063495   -0.104375
    4.100000    3.317341    3.048768    2.781665    0.193104    0.058993   -0.099999
    4.200000    2.693468    3.036708    2.015855    0.059933   -0.002310   -0.014753
    4.300000    2.981270    3.316074    2.291975    0.112803   -0.060561    0.012364
    4.400000    2.631471    3.500848    2.326471   -0.042880    0.062910   -0.024827
    4.500000    2.635231    3.692378    2.370121   -0.095520   -0.010183   -0.051071
    4.600000    2.957900    3.329645    2.617983   -0.119974   -0.105271    0.006393
    4.700000    3.004010    3.350235    2.878878   -0.085683   -0.261936    0.004218
    4.800000    3.726245    3.630709    3.778620   -0.039250   -0.253020    0.046982
    4.900000    3.734606    3.062708    3.678215   -0.011239   -0.348401    0.088910
    5.000000    3.806578    3.176594    3.904252   -0.005243   -0.233473    0.004067
    5.100000    4.403950    3.717425    4.250424   -0.105774   -0.143918    0.004671
    5.200000    4.586097    4.411311    4.748023   -0.189070   -0.251484    0.085259
    5.300000    5.562563    5.332361    5.376282   -0.191662   -0.093492   -0.044523
    5.400000    6.159281    5.711575    5.060160   -0.197082   -0.242309    0.019598
    5.500000    6.767228    6.241303    5.475063   -0.053262   -0.294760   -0.045703
    5.600000    7.132454    7.767703    5.840272   -0.221671   -0.236618    0.142722
    5.700000    7.800835    7.077204    6.219171   -0.078559   -0.627330    0.390638
    5.800000    8.450168    7.042564    5.514580    0.010461   -0.369224   -0.073120
    5.900000    6.841072    7.415028    5.430258    0.075962   -0.415972   -0.054856
    6.000000    7.090838    7.676334    5.351221    0.100931   -0.544650   -0.072622
    6.100000    6.852446    7.495284    5.068074    0.018518   -0.387717   -0.047358
    6.200000    7.163056    8.865080    5.366627   -0.046725   -0.364442   -0.078447
    6.300000    7.370035    8.316160    6.167036   -0.021344   -0.690550   -0.007054
    6.400000    7.537091    8.155847    6.386639   -0.000138   -0.588304   -0.047470
    6.500000    7.725305    8.389693    6.967473   -0.000246   -0.549382    0.049625
    6.600000    7.774040    8.115497    7.265416    0.112169   -0.533464    0.045113
    6.700000    7.904560    8.330397    7.968378    0.142225   -0.855727    0.060802
    6.800000    7.705687    7.900166    7.745292    0.072781   -0.548391    0.003918
    6.900000    6.915852    7.445423    7.795587    0.111089   -0.363349    0.015784
    7.000000    6.639507    7.566079    7.795583    0.014652   -0.224479    0.038433
    7.100000    6.469253    7.779508    8.051132    0.024699   -0.325739    0.010738
    7.200000    6.555009    7.967792    7.907121   -0.078954   -0.065747    0.046501
    7.300000    6.471457    8.228823    7.979409   -0.035986   -0.234957    0.075919
    7.400000    6.802118    8.112317    7.981183    0.056976    0.035998    0.068246
    7.500000    7.026862    7.737499    7.485497   -0.105183   -0.167578    0.120870
    7.600000    6.742689    7.467311    7.174439    0.166794   -0.145454    0.070353
    7.700000    7.413212    7.403870    7.355050    0.064466   -0.202670    0.026591
    7.800000    7.267541    7.015069    6.958343   -0.003375   -0.006977    0.090215
    7.900000    6.910776    6.573566    7.112080    0.032267    0.037261    0.099128
    8.000000    6.783172    6.216952    6.982781    0.003712    0.049417    0.036500
    8.100000    7.093734    6.018512    7.138311    0.002249    0.066458    0.050235
    8.200000    7.000214    5.792080    6.737798   -0.025146   -0.095168   -0.024630
    8.300000    6.589740    6.030013    6.655017    0.021381    0.145614   -0.029555
    8.400000    5.920517    5.894348    6.263635   -0.026392    0.374847   -0.023923
    8.500000    5.737637    5.845983    5.770173    0.047992    0.361993    0.019025
    8.600000    5.697496    5.518945    5.432967    0.034349    0.536575    0.034669
    8.700000    5.580542    5.457317    5.327710   -0.005745    0.586832   -0.030192
    8.800000    5.341001    5.157886    4.997229    0.050820    0.316801    0.010445
    8.900000    5.331453    5.103984    4.919792   -0.018189    0.273983    0.015412
    9.000000    5.530735    4.951575    5.008504    0.015134    0.334397   -0.043359
    9.100000    4.930408    4.769890    4.884402   -0.002858    0.168342   -0.015943
    9.200000    4.769818    4.722408    5.056100   -0.013043    0.221743   -0.009675
    9.300000    4.633484    4.467553    5.225920   -0.014410    0.190322   -0.013402
    9.400000    4.704637    4.302519    5.373545    0.015029    0.366354   -0.004756
    9.500000    4.667009    3.938407    4.982744    0.018250    0.170516   -0.014017
    9.600000    4.692150    3.879607    5.103117    0.033707    0.154995   -0.045656
    9.700000    4.398350    3.689165    4.682600   -0.070308    0.109080    0.000317
    9.800000    3.804742    3.634232    4.239801   -0.019483    0.194245   -0.015544
    9.900000    3.761174    3.243918    3.940177    0.028002    0.129021    0.002761
   10.000000    3.557931    2.963333    3.589249    0.005843   -0.020259   -0.011257
   10.100000    3.303463    2.912007    3.387091    0.004264   -0.021973    0.008217
   10.200000    2.958760    2.849070    3.238703   -0.040839    0.096853    0.009047
   10.300000    2.852404    2.720295    3.046308   -0.009901    0.000796    0.021298
   10.400000    2.815551    2.640630    2.757970   -0.026002    0.045388   -0.003447
   10.500000    2.801297    2.689498    2.892965   -0.030092    0.104903    0.005997
   10.600000    2.707872    2.552897    2.665025   -0.009636    0.106771    0.010793
   10.700000    2.603857    2.463482    2.675784   -0.017680    0.153228    0.002656
   10.800000    2.414135    2.294318    2.600385   -0.015834    0.131682    0.004284
   10.900000    2.367709    2.267812    2.472186   -0.008604    0.123882   -0.000122
   11.000000    2.271002    2.284013    2.484139   -0.009472    0.185906   -0.010446
   11.100000    2.210047    2.191701    2.305058    0.005941    0.122561   -0.007410
   11.200000    2.069679    2.062795    2.148041    0.010907    0.099087   -0.028444
   11.300000    2.128113    2.028811    2.135724    0.017369    0.037080   -0.005102
   11.400000    2.029399    1.882667    2.030620    0.023493    0.020068   -0.009771
   11.500000    1.886935    1.851277    1.859500   -0.007819    0.020910    0.004180
   11.600000    1.833117    1.853143    1.901961   -0.030753    0.023688   -0.014396
   11.700000    1.814902    1.781484    1.890004   -0.008821   -0.017676    0.002022
   12.000000    1.564349    1.556587    1.570932   -0.014888    0.017756    0.001652
   12.500000    1.342279    1.502184    1.448261   -0.005070   -0.003245   -0.023255
   13.000000    1.098865    1.183200    1.222505   -0.001805   -0.007761    0.003581
   13.500000    0.973972    0.974676    1.009778    0.002526   -0.005962    0.004628
   14.000000    0.928695    0.902313    0.880960   -0.001903    0.010476   -0.000238
   14.500000    0.843719    0.813028    0.819093   -0.000837    0.001359    0.001907
   15.000000    0.721335    0.717938    0.738016    0.000675    0.002002   -0.000542
   15.500000    0.602365    0.598042    0.659226    0.002015    0.012555   -0.002001
   16.000000    0.552415    0.538534    0.585777   -0.002090    0.003127    0.001800
   16.500000    0.498301    0.501083    0.543463    0.000022    0.008021    0.004551
   17.000000    0.445607    0.455372    0.464154    0.002095    0.014227    0.000376
   17.500000    0.402935    0.414432    0.421288   -0.003359    0.012139   -0.002726
   18.000000    0.384250    0.404542    0.395067   -0.002443    0.005733   -0.000682
   18.500000    0.378405    0.351702    0.380237    0.000657    0.006146    0.000320
   19.000000    0.363919    0.328002    0.341777   -0.002807    0.007130    0.004060
   19.500000    0.307371    0.299161    0.311796    0.001511    0.011607   -0.001690
   20.000000    0.293353    0.282280    0.276207    0.000002    0.009175    0.001165
   20.500000    0.243687    0.252292    0.264530   -0.001335   -0.001650    0.000857
   21.000000    0.233175    0.233635    0.249572   -0.001354   -0.001262    0.001830
   21.500000    0.206806    0.204171    0.209648   -0.001181    0.003045   -0.002040
   22.000000    0.187118    0.199758    0.198626    0.001003    0.003419   -0.000057
   22.500000    0.170347    0.180140    0.191094    0.000962    0.006634    0.001675
   23.000000    0.168738    0.167926    0.173267    0.000558    0.002805    0.000266
   23.500000    0.160161    0.167536    0.162761    0.000524    0.002530    0.001355
   24.000000    0.154915    0.154981    0.153176    0.000526    0.003422   -0.000225
```

Every transition under 30 eV was moved up by the 0.620 eV that brings the gap to HSE06's, with its dipole kept, and ε₁ was found again. That takes the mean static permittivity from 5.33 to 4.93, with principal values from 4.65 to 5.08.

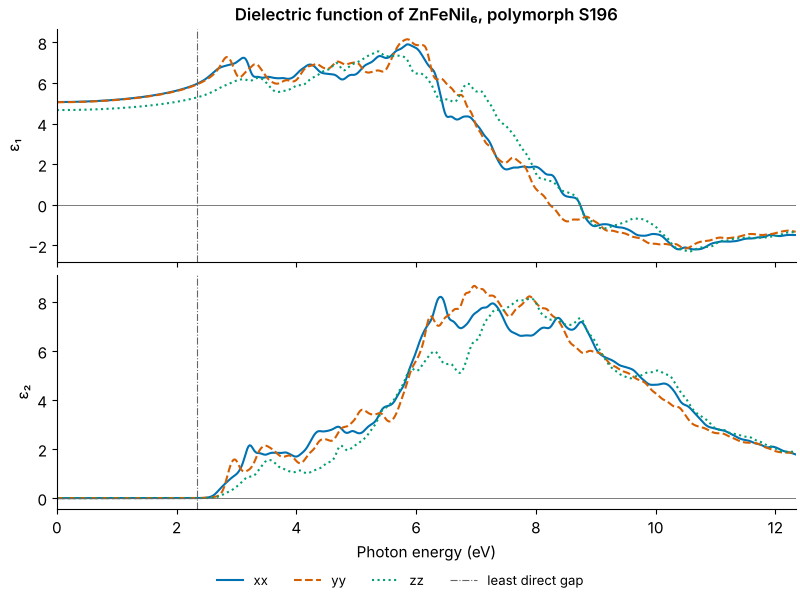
The real (top) and imaginary (bottom) diagonal parts of the dielectric tensor from independent transitions in r²SCAN+rVV10+U, moved up by 0.62 eV to HSE06's gap, smoothed by 0.05 eV.

The table gives the tensor that results, in the axes above, each value as a mean over 0.02 eV. The complex index is n + ik = √ε, the absorption coefficient is α = 4πk/λ, and the reflectance face on is |(√ε − 1)/(√ε + 1)|². In the table n, k and α are those of the mean of the tensor's diagonal, and R is the mean over its three principal polarisations.

| Energy (eV) | ε₁ xx | ε₁ yy | ε₁ zz | ε₁ xy | ε₁ xz | ε₁ yz | ε₂ xx | ε₂ yy | ε₂ zz | ε₂ xy | ε₂ xz | ε₂ yz | n | k | α (1/µm) | R (%) |
| --- | --- | --- | --- | --- | --- | --- | --- | --- | --- | --- | --- | --- | --- | --- | --- | --- |
| 0.0 | 5.06 | 5.05 | 4.67 | 0.01 | -0.01 | -0.07 | 0.00 | 0.00 | 0.00 | 0.00 | 0.00 | 0.00 | 2.220 | 0.000 | 0.00 | 14.3 |
| 0.5 | 5.09 | 5.08 | 4.69 | 0.01 | -0.01 | -0.07 | 0.00 | 0.00 | 0.00 | 0.00 | 0.00 | 0.00 | 2.225 | 0.000 | 0.00 | 14.4 |
| 1.0 | 5.18 | 5.16 | 4.75 | 0.01 | -0.01 | -0.07 | 0.00 | 0.00 | 0.00 | 0.00 | 0.00 | 0.00 | 2.243 | 0.000 | 0.00 | 14.7 |
| 1.4 | 5.30 | 5.29 | 4.84 | 0.01 | -0.01 | -0.07 | 0.00 | 0.00 | 0.00 | 0.00 | 0.00 | 0.00 | 2.268 | 0.000 | 0.00 | 15.0 |
| 1.5 | 5.34 | 5.32 | 4.87 | 0.02 | -0.01 | -0.07 | 0.00 | 0.00 | 0.00 | 0.00 | 0.00 | 0.00 | 2.276 | 0.000 | 0.00 | 15.2 |
| 1.6 | 5.38 | 5.37 | 4.91 | 0.02 | -0.01 | -0.07 | 0.00 | 0.00 | 0.00 | 0.00 | 0.00 | 0.00 | 2.285 | 0.000 | 0.00 | 15.3 |
| 1.7 | 5.43 | 5.42 | 4.94 | 0.02 | -0.01 | -0.07 | 0.00 | 0.00 | 0.00 | 0.00 | 0.00 | 0.00 | 2.294 | 0.000 | 0.00 | 15.4 |
| 1.8 | 5.49 | 5.47 | 4.98 | 0.02 | -0.01 | -0.08 | 0.00 | 0.00 | 0.00 | 0.00 | 0.00 | 0.00 | 2.305 | 0.000 | 0.00 | 15.6 |
| 1.9 | 5.55 | 5.53 | 5.02 | 0.02 | -0.01 | -0.08 | 0.00 | 0.00 | 0.00 | 0.00 | 0.00 | 0.00 | 2.317 | 0.000 | 0.00 | 15.8 |
| 2.0 | 5.62 | 5.60 | 5.07 | 0.02 | -0.01 | -0.08 | 0.00 | 0.00 | 0.00 | 0.00 | 0.00 | 0.00 | 2.331 | 0.000 | 0.00 | 15.9 |
| 2.1 | 5.70 | 5.68 | 5.13 | 0.02 | -0.01 | -0.08 | 0.00 | 0.00 | 0.00 | 0.00 | 0.00 | 0.00 | 2.346 | 0.000 | 0.00 | 16.2 |
| 2.2 | 5.79 | 5.77 | 5.19 | 0.02 | -0.01 | -0.08 | 0.00 | 0.00 | 0.00 | 0.00 | 0.00 | 0.00 | 2.363 | 0.000 | 0.00 | 16.4 |
| 2.3 | 5.90 | 5.87 | 5.26 | 0.02 | -0.01 | -0.08 | 0.00 | 0.00 | 0.00 | 0.00 | 0.00 | 0.00 | 2.383 | 0.000 | 0.00 | 16.7 |
| 2.4 | 6.04 | 6.01 | 5.34 | 0.03 | -0.01 | -0.07 | 0.00 | 0.01 | 0.00 | 0.00 | 0.00 | 0.00 | 2.407 | 0.000 | 0.01 | 17.0 |
| 2.5 | 6.22 | 6.16 | 5.44 | 0.03 | -0.01 | -0.07 | 0.01 | 0.02 | 0.00 | 0.00 | 0.00 | 0.00 | 2.437 | 0.002 | 0.05 | 17.5 |
| 2.6 | 6.47 | 6.37 | 5.56 | 0.03 | -0.01 | -0.06 | 0.08 | 0.04 | 0.01 | 0.00 | 0.00 | 0.01 | 2.477 | 0.009 | 0.22 | 18.0 |
| 2.7 | 6.77 | 6.68 | 5.73 | 0.05 | 0.00 | -0.05 | 0.32 | 0.08 | 0.05 | 0.00 | 0.00 | 0.03 | 2.528 | 0.030 | 0.82 | 18.7 |
| 2.8 | 6.86 | 7.31 | 5.88 | 0.05 | -0.02 | -0.12 | 0.60 | 0.34 | 0.19 | 0.02 | 0.01 | 0.11 | 2.587 | 0.072 | 2.06 | 19.6 |
| 2.9 | 6.93 | 7.15 | 6.00 | 0.05 | -0.01 | -0.14 | 0.80 | 1.45 | 0.29 | 0.08 | 0.00 | -0.02 | 2.592 | 0.162 | 4.77 | 19.8 |
| 3.0 | 6.95 | 6.18 | 6.13 | -0.06 | -0.03 | -0.12 | 0.92 | 1.67 | 0.44 | 0.09 | 0.02 | 0.04 | 2.542 | 0.199 | 6.04 | 19.3 |
| 3.1 | 7.26 | 6.39 | 6.19 | -0.05 | -0.05 | -0.16 | 1.29 | 1.03 | 0.64 | -0.01 | 0.00 | -0.03 | 2.578 | 0.191 | 6.00 | 19.6 |
| 3.2 | 7.04 | 6.62 | 6.04 | -0.03 | -0.02 | -0.15 | 2.39 | 1.15 | 0.92 | -0.06 | -0.01 | 0.05 | 2.579 | 0.288 | 9.34 | 20.0 |
| 3.3 | 6.15 | 6.97 | 6.17 | 0.09 | -0.03 | -0.16 | 1.65 | 1.34 | 0.81 | -0.07 | -0.03 | 0.01 | 2.548 | 0.249 | 8.33 | 19.5 |
| 3.4 | 6.22 | 6.68 | 6.21 | -0.03 | 0.02 | -0.24 | 1.90 | 2.16 | 1.34 | -0.04 | -0.01 | 0.13 | 2.548 | 0.353 | 12.16 | 19.8 |
| 3.5 | 6.29 | 6.13 | 5.93 | 0.03 | -0.03 | 0.01 | 1.71 | 2.21 | 1.67 | -0.05 | 0.03 | -0.29 | 2.501 | 0.372 | 13.21 | 19.3 |
| 3.6 | 6.21 | 5.99 | 5.66 | 0.10 | -0.03 | 0.06 | 1.87 | 2.06 | 1.62 | -0.08 | -0.02 | 0.00 | 2.468 | 0.374 | 13.66 | 18.9 |
| 3.7 | 6.16 | 5.90 | 5.49 | 0.10 | -0.06 | -0.21 | 1.90 | 1.78 | 1.29 | -0.08 | -0.02 | 0.18 | 2.443 | 0.339 | 12.71 | 18.3 |
| 3.8 | 6.24 | 6.13 | 5.59 | 0.17 | -0.05 | -0.25 | 1.92 | 1.63 | 1.22 | -0.03 | -0.03 | 0.00 | 2.468 | 0.322 | 12.40 | 18.6 |
| 3.9 | 6.23 | 6.12 | 5.70 | 0.20 | -0.09 | -0.25 | 1.77 | 1.79 | 1.06 | 0.02 | 0.01 | -0.06 | 2.473 | 0.311 | 12.30 | 18.6 |
| 4.0 | 6.37 | 6.02 | 5.86 | 0.13 | -0.09 | -0.22 | 1.62 | 1.53 | 1.03 | 0.14 | -0.10 | -0.16 | 2.483 | 0.281 | 11.39 | 18.6 |
| 4.1 | 6.62 | 6.55 | 5.73 | 0.06 | -0.06 | -0.07 | 1.90 | 1.41 | 1.11 | 0.22 | -0.12 | -0.25 | 2.527 | 0.292 | 12.13 | 19.3 |
| 4.2 | 6.96 | 6.90 | 6.15 | 0.06 | -0.01 | 0.00 | 2.16 | 1.79 | 0.99 | 0.16 | -0.08 | -0.07 | 2.601 | 0.316 | 13.44 | 20.4 |
| 4.3 | 6.90 | 6.93 | 6.33 | -0.01 | -0.04 | -0.03 | 2.61 | 1.85 | 1.13 | 0.12 | -0.10 | 0.00 | 2.616 | 0.356 | 15.53 | 20.8 |
| 4.4 | 6.44 | 6.76 | 6.43 | 0.05 | -0.01 | -0.10 | 2.73 | 2.47 | 1.22 | 0.15 | -0.10 | 0.04 | 2.591 | 0.413 | 18.43 | 20.8 |
| 4.5 | 6.44 | 6.62 | 6.66 | 0.00 | -0.01 | -0.13 | 2.75 | 2.46 | 1.61 | 0.23 | -0.15 | -0.09 | 2.601 | 0.437 | 19.91 | 21.0 |
| 4.6 | 6.41 | 6.85 | 6.78 | -0.04 | 0.06 | -0.08 | 2.82 | 2.26 | 1.47 | 0.17 | -0.11 | 0.04 | 2.618 | 0.417 | 19.42 | 21.2 |
| 4.7 | 6.39 | 7.27 | 7.31 | -0.13 | 0.09 | -0.17 | 2.97 | 2.60 | 2.12 | 0.23 | -0.08 | 0.05 | 2.687 | 0.478 | 22.75 | 22.3 |
| 4.8 | 6.19 | 6.97 | 6.57 | -0.20 | 0.07 | -0.12 | 2.64 | 2.94 | 2.01 | 0.06 | -0.05 | 0.06 | 2.610 | 0.484 | 23.57 | 21.3 |
| 4.9 | 6.57 | 7.11 | 6.98 | -0.24 | 0.07 | -0.22 | 2.65 | 2.92 | 1.92 | 0.14 | 0.01 | 0.03 | 2.666 | 0.468 | 23.25 | 22.0 |
| 5.0 | 6.39 | 7.14 | 7.05 | -0.28 | 0.04 | -0.24 | 2.61 | 3.15 | 2.15 | 0.04 | 0.00 | 0.03 | 2.666 | 0.494 | 25.05 | 22.1 |
| 5.1 | 6.71 | 6.63 | 7.14 | -0.16 | 0.06 | -0.36 | 2.56 | 3.56 | 2.27 | -0.10 | -0.04 | 0.03 | 2.665 | 0.525 | 27.11 | 22.3 |
| 5.2 | 6.92 | 6.42 | 7.35 | -0.12 | 0.10 | -0.44 | 2.95 | 3.42 | 2.54 | -0.08 | 0.00 | -0.10 | 2.683 | 0.553 | 29.17 | 22.7 |
| 5.3 | 7.04 | 6.55 | 7.39 | -0.07 | 0.08 | -0.39 | 3.09 | 3.45 | 2.93 | -0.09 | -0.01 | -0.28 | 2.708 | 0.582 | 31.29 | 23.1 |
| 5.4 | 7.45 | 6.67 | 7.67 | -0.05 | 0.08 | -0.27 | 3.54 | 3.55 | 3.62 | -0.05 | 0.05 | -0.30 | 2.771 | 0.644 | 35.26 | 24.2 |
| 5.5 | 7.20 | 6.61 | 7.31 | -0.02 | 0.04 | -0.21 | 3.69 | 3.09 | 3.61 | -0.03 | 0.09 | -0.35 | 2.727 | 0.634 | 35.36 | 23.7 |
| 5.6 | 7.34 | 7.29 | 7.26 | -0.08 | 0.00 | -0.09 | 3.78 | 3.13 | 3.92 | 0.01 | -0.01 | -0.26 | 2.778 | 0.650 | 36.90 | 24.4 |
| 5.7 | 7.69 | 7.90 | 7.35 | -0.15 | 0.05 | -0.11 | 4.33 | 3.57 | 4.50 | -0.08 | 0.00 | -0.22 | 2.858 | 0.723 | 41.77 | 25.8 |
| 5.8 | 7.82 | 8.09 | 7.36 | -0.11 | 0.05 | -0.26 | 4.58 | 4.44 | 4.79 | -0.20 | 0.07 | -0.18 | 2.896 | 0.795 | 46.75 | 26.7 |
| 5.9 | 7.89 | 8.16 | 6.78 | 0.01 | -0.04 | -0.26 | 5.43 | 5.30 | 5.60 | -0.20 | -0.03 | -0.06 | 2.912 | 0.935 | 55.89 | 28.0 |
| 6.0 | 7.82 | 7.86 | 6.39 | 0.03 | 0.03 | -0.25 | 5.94 | 5.49 | 5.00 | -0.14 | 0.00 | -0.22 | 2.875 | 0.953 | 57.96 | 27.7 |
| 6.1 | 7.37 | 7.83 | 6.45 | 0.14 | 0.05 | -0.27 | 6.70 | 6.11 | 5.50 | -0.08 | -0.05 | -0.38 | 2.887 | 1.057 | 65.37 | 28.8 |
| 6.2 | 6.85 | 7.68 | 6.19 | 0.11 | 0.10 | -0.24 | 7.17 | 7.72 | 5.81 | -0.17 | 0.13 | -0.36 | 2.887 | 1.195 | 75.08 | 30.1 |
| 6.3 | 6.84 | 6.23 | 5.81 | 0.13 | 0.04 | -0.29 | 7.48 | 7.41 | 6.16 | 0.01 | 0.10 | -0.70 | 2.804 | 1.251 | 79.91 | 30.0 |
| 6.4 | 5.35 | 6.28 | 5.03 | 0.04 | -0.09 | -0.04 | 8.04 | 6.91 | 5.65 | 0.12 | -0.07 | -0.46 | 2.682 | 1.281 | 83.07 | 29.3 |
| 6.5 | 3.39 | 5.86 | 5.21 | 0.07 | -0.02 | -0.22 | 6.96 | 7.42 | 5.37 | 0.10 | -0.08 | -0.33 | 2.547 | 1.292 | 85.14 | 28.7 |
| 6.6 | 4.41 | 5.83 | 4.97 | 0.03 | -0.01 | 0.03 | 7.44 | 7.59 | 5.62 | 0.12 | -0.04 | -0.67 | 2.610 | 1.319 | 88.25 | 29.3 |
| 6.7 | 4.13 | 5.18 | 5.20 | -0.07 | 0.03 | 0.05 | 6.93 | 7.70 | 5.04 | 0.02 | -0.07 | -0.37 | 2.548 | 1.287 | 87.40 | 28.5 |
| 6.8 | 4.42 | 5.66 | 5.89 | 0.02 | 0.06 | -0.26 | 7.08 | 8.88 | 5.29 | 0.16 | -0.14 | -0.35 | 2.663 | 1.329 | 91.63 | 29.8 |
| 6.9 | 4.42 | 4.84 | 6.01 | -0.07 | 0.10 | -0.08 | 7.31 | 8.17 | 6.04 | 0.06 | -0.03 | -0.62 | 2.635 | 1.361 | 95.17 | 30.1 |
| 7.0 | 3.89 | 3.35 | 5.45 | 0.10 | 0.05 | 0.21 | 7.55 | 8.56 | 6.34 | -0.07 | 0.00 | -0.55 | 2.532 | 1.477 | 104.79 | 31.1 |
| 7.1 | 3.55 | 3.38 | 5.76 | 0.12 | 0.10 | 0.13 | 8.10 | 9.24 | 7.21 | -0.12 | 0.01 | -0.56 | 2.593 | 1.578 | 113.58 | 32.9 |
| 7.2 | 3.28 | 2.94 | 4.99 | 0.13 | 0.07 | 0.20 | 7.67 | 8.06 | 7.24 | 0.08 | 0.04 | -0.50 | 2.475 | 1.547 | 112.86 | 31.8 |
| 7.3 | 2.56 | 2.57 | 4.70 | 0.07 | 0.04 | 0.30 | 7.98 | 8.37 | 7.87 | 0.12 | 0.07 | -0.84 | 2.449 | 1.649 | 122.02 | 33.2 |
| 7.4 | 2.04 | 2.20 | 4.18 | -0.03 | -0.03 | 0.42 | 7.65 | 7.91 | 7.64 | 0.08 | 0.05 | -0.47 | 2.349 | 1.646 | 123.47 | 32.8 |
| 7.5 | 1.68 | 2.00 | 4.00 | -0.06 | 0.05 | 0.43 | 7.01 | 7.42 | 7.61 | 0.09 | 0.02 | -0.28 | 2.273 | 1.615 | 122.78 | 32.1 |
| 7.6 | 1.81 | 2.46 | 3.52 | -0.17 | 0.07 | 0.47 | 6.74 | 7.31 | 7.71 | 0.08 | 0.00 | -0.24 | 2.270 | 1.598 | 123.07 | 31.6 |
| 7.7 | 1.71 | 2.18 | 3.13 | -0.03 | 0.03 | 0.35 | 6.61 | 7.66 | 7.96 | -0.02 | 0.02 | -0.16 | 2.249 | 1.648 | 128.61 | 32.3 |
| 7.8 | 1.83 | 1.92 | 2.59 | -0.06 | 0.07 | 0.54 | 6.62 | 7.90 | 7.90 | -0.01 | 0.02 | -0.17 | 2.223 | 1.682 | 132.95 | 32.7 |
| 7.9 | 1.70 | 1.20 | 2.07 | 0.05 | 0.05 | 0.36 | 6.59 | 8.37 | 8.19 | -0.07 | 0.08 | -0.26 | 2.186 | 1.765 | 141.35 | 34.0 |
| 8.0 | 1.88 | 0.78 | 1.38 | 0.07 | -0.02 | 0.49 | 6.74 | 7.90 | 8.08 | 0.04 | 0.11 | -0.23 | 2.126 | 1.781 | 144.42 | 34.3 |
| 8.1 | 1.72 | 0.46 | 1.37 | 0.13 | 0.04 | 0.43 | 7.01 | 7.68 | 7.43 | -0.07 | 0.07 | -0.12 | 2.080 | 1.772 | 145.52 | 34.2 |
| 8.2 | 1.35 | -0.15 | 1.06 | 0.02 | 0.00 | 0.53 | 6.82 | 7.83 | 7.26 | 0.24 | 0.04 | -0.24 | 2.012 | 1.814 | 150.80 | 35.0 |
| 8.3 | 1.55 | -0.07 | 1.20 | -0.04 | 0.02 | 0.49 | 7.16 | 7.33 | 7.32 | 0.06 | 0.01 | -0.21 | 2.027 | 1.793 | 150.83 | 34.7 |
| 8.4 | 0.72 | -0.57 | 0.65 | -0.06 | 0.03 | 0.52 | 7.44 | 7.23 | 7.26 | 0.00 | 0.12 | -0.04 | 1.947 | 1.877 | 159.83 | 36.4 |
| 8.5 | 0.39 | -0.88 | 0.69 | -0.06 | -0.03 | 0.53 | 6.87 | 6.63 | 6.83 | 0.06 | 0.09 | -0.03 | 1.851 | 1.831 | 157.77 | 35.8 |
| 8.6 | 0.36 | -0.67 | 0.43 | -0.03 | -0.08 | 0.41 | 6.82 | 6.15 | 6.98 | -0.01 | 0.07 | 0.09 | 1.828 | 1.818 | 158.48 | 35.5 |
| 8.7 | 0.36 | -0.73 | 0.16 | -0.02 | -0.07 | 0.43 | 6.95 | 6.05 | 7.30 | 0.00 | 0.02 | 0.09 | 1.830 | 1.849 | 163.06 | 36.2 |
| 8.8 | -0.61 | -0.63 | -1.05 | -0.03 | -0.11 | 0.35 | 7.07 | 5.79 | 6.97 | 0.00 | 0.00 | -0.08 | 1.716 | 1.926 | 171.78 | 38.0 |
| 8.9 | -0.91 | -0.70 | -0.74 | 0.00 | -0.02 | 0.67 | 6.69 | 6.07 | 6.68 | 0.01 | -0.04 | 0.05 | 1.695 | 1.911 | 172.42 | 38.0 |
| 9.0 | -1.09 | -0.84 | -1.06 | -0.01 | -0.01 | 0.60 | 5.99 | 5.90 | 6.33 | -0.05 | -0.02 | 0.31 | 1.606 | 1.891 | 172.50 | 38.2 |
| 9.1 | -0.96 | -1.07 | -1.14 | 0.04 | 0.02 | 0.40 | 5.79 | 5.90 | 5.88 | 0.01 | 0.02 | 0.41 | 1.564 | 1.872 | 172.69 | 38.1 |
| 9.2 | -0.95 | -1.29 | -1.15 | -0.04 | -0.03 | 0.38 | 5.68 | 5.51 | 5.45 | 0.05 | 0.04 | 0.50 | 1.505 | 1.843 | 171.83 | 38.0 |
| 9.3 | -1.04 | -1.20 | -0.97 | -0.03 | -0.06 | 0.19 | 5.61 | 5.36 | 5.18 | 0.00 | -0.01 | 0.51 | 1.486 | 1.811 | 170.68 | 37.3 |
| 9.4 | -1.12 | -1.38 | -0.95 | -0.01 | 0.00 | -0.01 | 5.38 | 5.21 | 5.04 | 0.03 | -0.01 | 0.34 | 1.447 | 1.801 | 171.57 | 37.3 |
| 9.5 | -1.18 | -1.38 | -0.80 | -0.05 | -0.02 | 0.03 | 5.33 | 5.13 | 5.02 | 0.00 | 0.03 | 0.26 | 1.442 | 1.789 | 172.23 | 37.0 |
| 9.6 | -1.25 | -1.59 | -0.64 | 0.00 | -0.04 | 0.06 | 5.24 | 5.05 | 4.78 | -0.02 | -0.01 | 0.31 | 1.413 | 1.777 | 172.90 | 37.0 |
| 9.7 | -1.55 | -1.64 | -0.79 | -0.05 | 0.00 | -0.02 | 5.01 | 4.81 | 4.98 | 0.02 | -0.01 | 0.22 | 1.375 | 1.794 | 176.42 | 38.0 |
| 9.8 | -1.54 | -1.74 | -0.70 | -0.02 | -0.02 | 0.08 | 4.78 | 4.74 | 4.94 | -0.02 | 0.01 | 0.19 | 1.355 | 1.778 | 176.58 | 37.9 |
| 9.9 | -1.44 | -1.92 | -0.87 | -0.01 | -0.03 | 0.11 | 4.53 | 4.51 | 5.15 | 0.00 | -0.01 | 0.15 | 1.328 | 1.781 | 178.67 | 38.4 |
| 10.0 | -1.42 | -1.87 | -0.97 | -0.01 | -0.03 | 0.11 | 4.69 | 4.36 | 5.30 | 0.00 | 0.00 | 0.36 | 1.336 | 1.790 | 181.41 | 38.6 |
| 10.1 | -1.49 | -1.98 | -1.47 | -0.01 | -0.02 | -0.19 | 4.74 | 4.03 | 5.22 | 0.01 | 0.01 | 0.26 | 1.284 | 1.815 | 185.84 | 39.9 |
| 10.2 | -1.77 | -1.95 | -1.59 | -0.07 | 0.02 | -0.05 | 4.68 | 3.97 | 5.00 | 0.03 | -0.05 | 0.11 | 1.247 | 1.824 | 188.54 | 40.6 |
| 10.3 | -2.04 | -1.93 | -2.10 | -0.08 | -0.02 | -0.04 | 4.41 | 3.65 | 4.78 | -0.07 | 0.03 | 0.15 | 1.164 | 1.838 | 191.93 | 42.3 |
| 10.4 | -2.28 | -2.09 | -2.24 | 0.06 | 0.00 | -0.04 | 3.95 | 3.80 | 4.35 | -0.05 | -0.01 | 0.21 | 1.094 | 1.844 | 194.34 | 43.8 |
| 10.5 | -2.05 | -2.19 | -2.31 | 0.01 | 0.00 | -0.10 | 3.84 | 3.42 | 4.17 | 0.01 | 0.00 | 0.15 | 1.050 | 1.813 | 192.95 | 44.0 |
| 10.6 | -2.21 | -2.05 | -2.32 | -0.03 | 0.00 | -0.13 | 3.61 | 3.01 | 3.66 | 0.00 | 0.00 | 0.01 | 0.968 | 1.769 | 190.10 | 44.7 |
| 10.7 | -2.19 | -1.86 | -2.14 | -0.03 | 0.02 | -0.02 | 3.38 | 2.91 | 3.43 | -0.01 | 0.00 | 0.00 | 0.943 | 1.718 | 186.35 | 43.9 |
| 10.8 | -2.17 | -1.79 | -2.08 | -0.01 | -0.01 | 0.01 | 3.06 | 2.88 | 3.26 | -0.06 | 0.01 | 0.09 | 0.910 | 1.686 | 184.59 | 43.9 |
| 10.9 | -1.96 | -1.77 | -2.09 | 0.00 | 0.01 | -0.04 | 2.85 | 2.74 | 3.08 | -0.01 | 0.02 | 0.04 | 0.878 | 1.646 | 181.86 | 43.7 |
| 11.0 | -1.87 | -1.64 | -1.94 | -0.02 | -0.02 | 0.07 | 2.85 | 2.65 | 2.80 | -0.02 | 0.00 | 0.03 | 0.864 | 1.602 | 178.60 | 42.8 |
| 11.1 | -1.77 | -1.58 | -1.70 | 0.01 | 0.01 | 0.02 | 2.78 | 2.67 | 2.80 | -0.03 | 0.01 | 0.10 | 0.878 | 1.566 | 176.17 | 41.3 |
| 11.2 | -1.80 | -1.63 | -1.77 | 0.02 | 0.00 | 0.06 | 2.71 | 2.55 | 2.68 | -0.02 | 0.01 | 0.08 | 0.846 | 1.564 | 177.55 | 42.2 |
| 11.3 | -1.76 | -1.58 | -1.63 | 0.00 | -0.03 | 0.05 | 2.61 | 2.48 | 2.68 | -0.02 | 0.03 | 0.13 | 0.843 | 1.538 | 176.20 | 41.5 |
| 11.4 | -1.73 | -1.56 | -1.62 | 0.00 | -0.02 | -0.04 | 2.40 | 2.29 | 2.58 | -0.01 | 0.01 | 0.15 | 0.803 | 1.510 | 174.51 | 42.0 |
| 11.5 | -1.65 | -1.46 | -1.61 | 0.01 | -0.02 | 0.00 | 2.35 | 2.25 | 2.47 | -0.01 | 0.00 | 0.12 | 0.793 | 1.484 | 173.01 | 41.5 |
| 11.6 | -1.70 | -1.43 | -1.64 | 0.00 | -0.01 | -0.03 | 2.34 | 2.28 | 2.52 | 0.00 | -0.02 | 0.17 | 0.797 | 1.492 | 175.40 | 41.6 |
| 11.7 | -1.59 | -1.49 | -1.61 | 0.02 | -0.01 | -0.10 | 2.20 | 2.21 | 2.28 | 0.00 | 0.00 | 0.12 | 0.763 | 1.464 | 173.56 | 41.9 |
| 11.8 | -1.64 | -1.52 | -1.68 | 0.02 | -0.02 | -0.13 | 2.15 | 2.11 | 2.23 | 0.00 | -0.01 | 0.12 | 0.736 | 1.468 | 175.56 | 43.0 |
| 11.9 | -1.42 | -1.44 | -1.56 | 0.01 | 0.01 | -0.11 | 2.06 | 2.06 | 2.16 | 0.02 | -0.01 | 0.05 | 0.738 | 1.419 | 171.20 | 41.4 |
| 12.0 | -1.54 | -1.40 | -1.54 | -0.02 | -0.01 | -0.10 | 2.09 | 1.90 | 2.02 | 0.02 | -0.01 | 0.03 | 0.709 | 1.412 | 171.78 | 42.3 |
| 12.1 | -1.57 | -1.32 | -1.47 | -0.04 | 0.00 | -0.08 | 1.93 | 1.85 | 1.88 | 0.01 | 0.00 | 0.02 | 0.682 | 1.385 | 169.81 | 42.5 |
| 12.2 | -1.50 | -1.26 | -1.36 | -0.03 | -0.01 | -0.07 | 1.87 | 1.81 | 1.89 | -0.02 | -0.01 | 0.01 | 0.684 | 1.355 | 167.58 | 41.4 |
| 12.3 | -1.51 | -1.34 | -1.34 | 0.01 | 0.00 | -0.07 | 1.78 | 1.86 | 1.89 | -0.01 | 0.00 | -0.01 | 0.677 | 1.363 | 169.89 | 42.0 |
| 12.5 | -1.37 | -1.28 | -1.40 | -0.01 | 0.01 | -0.06 | 1.62 | 1.67 | 1.78 | -0.01 | 0.00 | 0.02 | 0.637 | 1.326 | 167.99 | 42.6 |
| 13.0 | -1.16 | -1.00 | -1.06 | 0.01 | -0.01 | -0.01 | 1.35 | 1.49 | 1.45 | 0.00 | 0.00 | -0.03 | 0.597 | 1.196 | 157.62 | 40.1 |
| 13.5 | -0.99 | -1.04 | -1.01 | 0.00 | 0.01 | -0.02 | 1.13 | 1.29 | 1.26 | 0.00 | 0.00 | -0.02 | 0.538 | 1.142 | 156.31 | 41.4 |
| 14.0 | -0.78 | -0.86 | -0.87 | 0.00 | 0.00 | 0.01 | 1.00 | 1.02 | 1.07 | 0.01 | 0.00 | -0.02 | 0.495 | 1.039 | 147.47 | 40.2 |
| 14.5 | -0.65 | -0.66 | -0.68 | 0.00 | 0.00 | 0.01 | 0.96 | 0.90 | 0.91 | 0.00 | 0.01 | 0.00 | 0.487 | 0.948 | 139.36 | 37.4 |
| 15.0 | -0.58 | -0.57 | -0.53 | 0.00 | 0.00 | -0.01 | 0.87 | 0.86 | 0.83 | 0.00 | 0.00 | 0.00 | 0.480 | 0.889 | 135.15 | 35.6 |
| 15.5 | -0.52 | -0.51 | -0.47 | 0.00 | 0.00 | 0.01 | 0.76 | 0.74 | 0.77 | 0.00 | 0.00 | 0.00 | 0.452 | 0.839 | 131.78 | 35.7 |
| 16.0 | -0.44 | -0.41 | -0.38 | 0.00 | 0.00 | 0.01 | 0.63 | 0.62 | 0.68 | 0.00 | 0.00 | 0.01 | 0.420 | 0.765 | 124.13 | 35.5 |
| 16.5 | -0.31 | -0.30 | -0.30 | 0.00 | 0.00 | 0.00 | 0.57 | 0.56 | 0.60 | 0.00 | 0.00 | 0.01 | 0.416 | 0.692 | 115.67 | 33.0 |
| 17.0 | -0.24 | -0.21 | -0.22 | 0.00 | 0.00 | 0.01 | 0.51 | 0.51 | 0.55 | 0.00 | 0.00 | 0.00 | 0.414 | 0.629 | 108.40 | 30.9 |
| 17.5 | -0.16 | -0.14 | -0.16 | 0.00 | 0.00 | 0.01 | 0.46 | 0.47 | 0.47 | 0.00 | 0.00 | 0.01 | 0.412 | 0.566 | 100.35 | 28.8 |
| 18.0 | -0.08 | -0.08 | -0.10 | 0.00 | 0.00 | 0.01 | 0.41 | 0.42 | 0.43 | 0.00 | 0.00 | 0.01 | 0.413 | 0.507 | 92.42 | 26.7 |
| 18.5 | -0.01 | -0.01 | -0.01 | 0.00 | 0.00 | 0.00 | 0.38 | 0.42 | 0.40 | 0.00 | 0.00 | 0.01 | 0.440 | 0.452 | 84.71 | 22.7 |
| 19.0 | 0.05 | 0.02 | 0.04 | 0.00 | 0.00 | 0.00 | 0.38 | 0.36 | 0.38 | 0.00 | 0.00 | 0.00 | 0.454 | 0.410 | 78.93 | 20.5 |
| 19.5 | 0.08 | 0.07 | 0.07 | 0.00 | 0.00 | 0.00 | 0.37 | 0.34 | 0.36 | 0.00 | 0.00 | 0.01 | 0.468 | 0.382 | 75.43 | 18.6 |
| 20.0 | 0.10 | 0.12 | 0.11 | 0.00 | 0.00 | 0.00 | 0.31 | 0.31 | 0.31 | 0.00 | 0.00 | 0.01 | 0.468 | 0.333 | 67.42 | 17.4 |
| 20.5 | 0.16 | 0.16 | 0.16 | 0.00 | 0.00 | -0.01 | 0.29 | 0.28 | 0.28 | 0.00 | 0.00 | 0.01 | 0.491 | 0.287 | 59.68 | 14.8 |
| 21.0 | 0.17 | 0.19 | 0.20 | 0.00 | 0.00 | -0.01 | 0.25 | 0.26 | 0.27 | 0.00 | 0.00 | 0.00 | 0.504 | 0.257 | 54.67 | 13.4 |
| 21.5 | 0.21 | 0.23 | 0.22 | 0.00 | 0.00 | 0.00 | 0.24 | 0.24 | 0.26 | 0.00 | 0.00 | 0.00 | 0.524 | 0.234 | 51.08 | 11.8 |
| 22.0 | 0.25 | 0.26 | 0.26 | 0.00 | 0.00 | 0.00 | 0.21 | 0.21 | 0.22 | 0.00 | 0.00 | 0.01 | 0.542 | 0.195 | 43.48 | 10.2 |
| 22.5 | 0.29 | 0.31 | 0.29 | 0.00 | 0.00 | 0.00 | 0.19 | 0.19 | 0.20 | 0.00 | 0.00 | 0.01 | 0.571 | 0.170 | 38.75 | 8.5 |
| 23.0 | 0.33 | 0.33 | 0.33 | 0.00 | 0.00 | -0.01 | 0.17 | 0.18 | 0.19 | 0.00 | 0.00 | 0.01 | 0.593 | 0.152 | 35.51 | 7.4 |
| 23.5 | 0.36 | 0.36 | 0.35 | 0.00 | 0.00 | 0.00 | 0.17 | 0.18 | 0.18 | 0.00 | 0.00 | 0.00 | 0.614 | 0.141 | 33.67 | 6.4 |
| 24.0 | 0.39 | 0.39 | 0.37 | 0.00 | 0.00 | 0.00 | 0.16 | 0.17 | 0.17 | 0.00 | 0.00 | 0.00 | 0.632 | 0.134 | 32.49 | 5.7 |
| 24.5 | 0.41 | 0.40 | 0.40 | 0.00 | 0.00 | 0.00 | 0.16 | 0.16 | 0.16 | 0.00 | 0.00 | 0.00 | 0.648 | 0.122 | 30.23 | 5.1 |
| 25.0 | 0.42 | 0.42 | 0.41 | 0.00 | 0.00 | -0.01 | 0.15 | 0.13 | 0.14 | 0.00 | 0.00 | 0.00 | 0.655 | 0.108 | 27.31 | 4.8 |

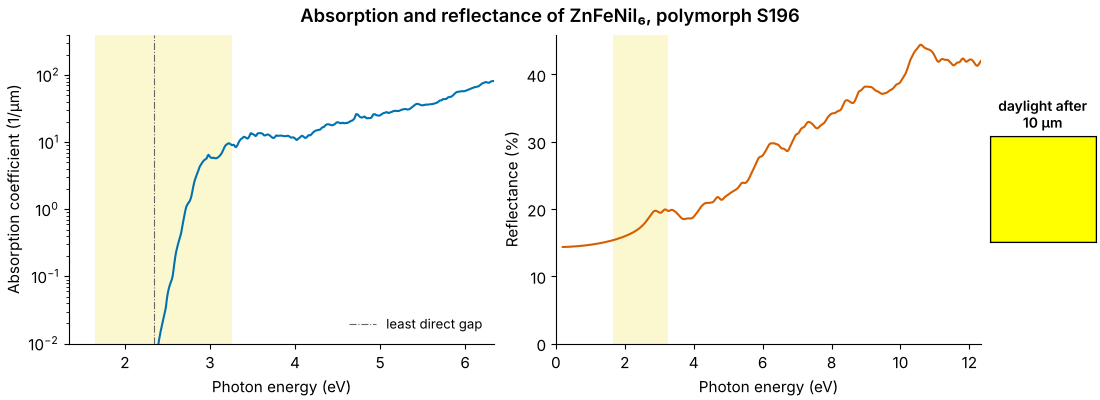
The absorption coefficient of the mean permittivity (left), and the reflectance face on as a mean over polarisations, smoothed by 0.05 eV (middle), moved up by 0.62 eV to HSE06's gap. Yellow marks the visible range. The square is the colour of daylight after 10 µm of the crystal, with no loss to reflection.

Daylight that has passed 10 µm of the crystal has the CIELAB coordinates L* 97, a* -21, b* 107, which is yellow. With no shift it has L* 20, a* 59, b* 35, which is dark red. Daylight and the eye are the CIE's standards, D65 and the observer of 1931.

These are the most prominent peaks of the mean ε₂ between bands below 12 eV, after smoothing by 0.1 eV. The shares are those of the transitions within 0.25 eV of each, by the shells on which they start and end.

| Energy (eV) | ε₂ | Largest shares |
| --- | --- | --- |
| 3.54 | 1.77 | I p → Ni d 46%, I p → Fe d 23% and I p → I p 9% |
| 7.26 | 7.84 | I p → I d 19%, I p → I p 17% and I p → Zn p 10% |

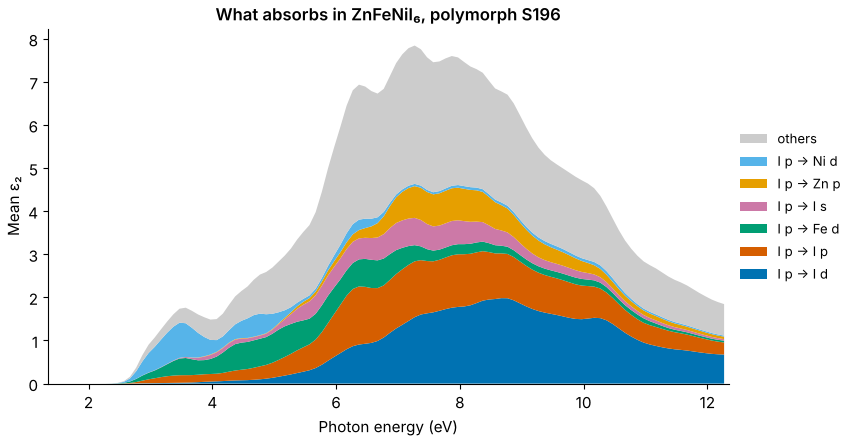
The mean ε₂, moved up by 0.62 eV to HSE06's gap, smoothed by 0.1 eV and split by the shells on which its transitions start and end. The shares are those at the coarser mesh's points, by the states' weights in the atoms' spheres.

#### Energy loss and films

A fast electron loses energy in proportion to −Im(1/ε), which peaks at a plasmon, where ε₁ passes through zero. A peak at which ε₁ stays far from zero comes from transitions between bands, and the main plasmon can lie above the range shown. Local fields, which are left out, move such peaks, and transitions above 30 eV count here only by their static part.

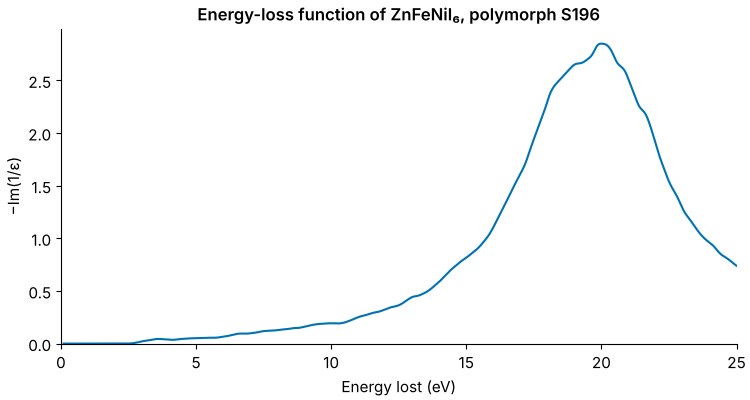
The loss function of the mean permittivity, as fast electrons would see it at small angles, moved up by 0.62 eV to HSE06's gap, smoothed by 0.1 eV.

| Peak (eV) | −Im(1/ε) | ε₁ there | ε₂ there |
| --- | --- | --- | --- |
| 19.98 | 2.85 | 0.11 | 0.32 |

A free-standing film of thickness d passes the share |(1 − r²) e^(iδ) / (1 − r² e^(2iδ))|² of the light, with r = (√ε − 1)/(√ε + 1) and δ = 2π √ε d/λ. The table gives it in %, for the mean permittivity.

| Wavelength (nm) | 50 nm | 200 nm | 1000 nm |
| --- | --- | --- | --- |
| 193 | 0.9 | 0.0 | 0.0 |
| 248 | 19.7 | 0.4 | 0.0 |
| 355 | 33.6 | 4.6 | 0.0 |
| 405 | 41.3 | 18.4 | 0.2 |
| 486 | 48.7 | 97.0 | 80.1 |
| 589 | 54.6 | 54.2 | 99.1 |
| 656 | 58.4 | 54.9 | 96.9 |
| 1064 | 76.3 | 85.1 | 73.2 |
| 1550 | 86.7 | 57.1 | 90.7 |
| 2500 | 94.3 | 61.1 | 75.8 |

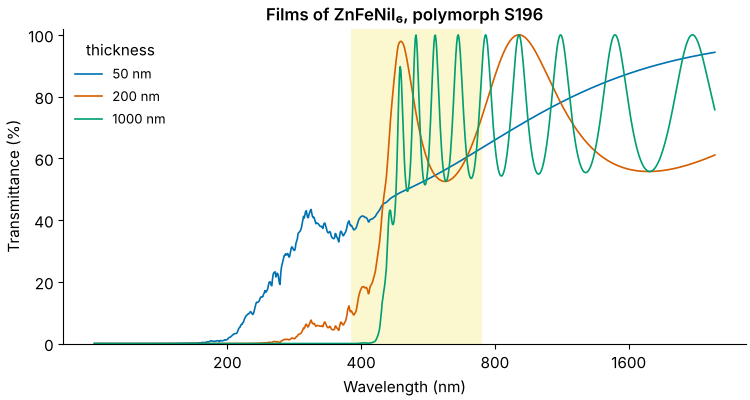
The transmittance of free-standing films of fine grains, with their interference fringes, moved up by 0.62 eV to HSE06's gap. Yellow marks the visible range.

#### Refractive index

Under the gap the principal indices are the roots of the tensor's eigenvalues, and the birefringence is the greatest less the least. The lattice's part, which lowers the index in the infrared, is left out.

| Wavelength (nm) | Least | Middle | Greatest | Mean | Birefringence |
| --- | --- | --- | --- | --- | --- |
| 589 | 2.262 | 2.383 | 2.392 | 2.346 | 0.129 |
| 656 | 2.238 | 2.350 | 2.358 | 2.315 | 0.120 |
| 1064 | 2.185 | 2.282 | 2.288 | 2.252 | 0.103 |
| 1550 | 2.170 | 2.263 | 2.269 | 2.234 | 0.099 |
| 2500 | 2.162 | 2.253 | 2.259 | 2.225 | 0.097 |
| 5000 | 2.158 | 2.248 | 2.255 | 2.221 | 0.096 |

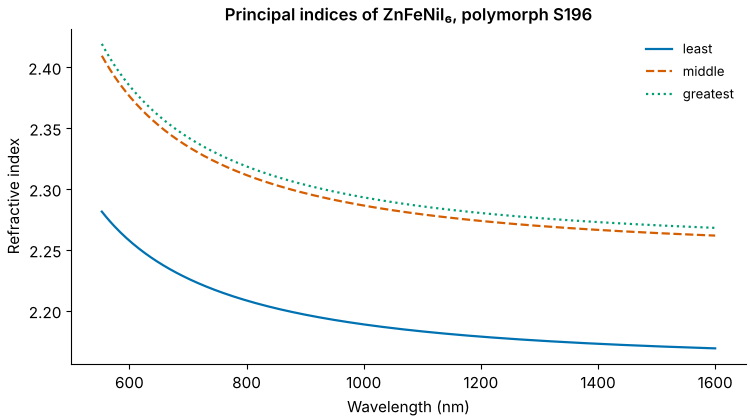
The three principal refractive indices where the crystal doesn't absorb by direct transitions, moved up by 0.62 eV to HSE06's gap. The lattice's part is left out.

Up to 1.76 eV the mean permittivity fits Sellmeier's form n² = 3.0004 + 1.9262 λ²/(λ² − 0.07923), with λ in µm, and misses by 1.3e-04 as a root mean square. From it come the group index, n − λ dn/dλ, and the dispersion of the group velocity, λ³/(2πc²) d²n/dλ². The lattice's part, which turns the dispersion negative in the infrared, is left out.

| Wavelength (nm) | Index | Group index | Dispersion (fs²/mm) |
| --- | --- | --- | --- |
| 1064 | 2.252 | 2.321 | 426 |
| 1550 | 2.234 | 2.265 | 261 |
| 2500 | 2.225 | 2.236 | 152 |

#### As a solar absorber

A film of thickness d with a mirror behind it absorbs the share 1 − exp(−2αd) of each energy in the standard spectrum AM1.5G (ASTM G173, 1000 W/m²), which gives its short-circuit current J. Its dark current is taken as the emission of a perfect absorber with its gap of 2.3398 eV, without spin–orbit coupling, at 300 K: J₀ = 2πq (kT)³ (x² + 2x + 2) exp(−x)/(h³c²) = 1.13e-33 mA/cm², with q the electron's charge and x the gap over kT. So a weak edge lowers the current, and isn't allowed to raise the open-circuit voltage, V = kT ln(J/J₀ + 1)/q. The efficiency is the greatest power on the diode's curve, J × V × the fill factor, over the sunlight's. All the sunlight above the gap would give 8.3 mA/cm² and 15.7%, which is Shockley and Queisser's limit. Defects, reflection and transport are left out.

| Thickness (nm) | J (mA/cm²) | Share of the light above the gap (%) | V (V) | Fill factor | Efficiency (%) |
| --- | --- | --- | --- | --- | --- |
| 50 | 1.70 | 20 | 1.975 | 0.931 | 3.1 |
| 100 | 2.55 | 31 | 1.985 | 0.931 | 4.7 |
| 200 | 3.36 | 40 | 1.993 | 0.931 | 6.2 |
| 500 | 4.22 | 51 | 1.998 | 0.932 | 7.8 |
| 1000 | 4.79 | 57 | 2.002 | 0.932 | 8.9 |
| 2000 | 5.34 | 64 | 2.005 | 0.932 | 10.0 |
| 5000 | 6.05 | 73 | 2.008 | 0.932 | 11.3 |

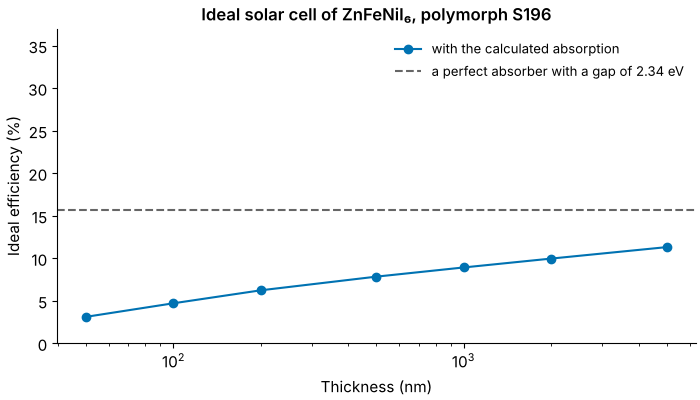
An ideal solar cell's efficiency against the film's thickness, with two passes of the light and a perfect absorber's dark current.

#### Error bars

Each value was found again from the coarser mesh's spectrum, and with the gap raised by its own error bar. Its error bar is the root of the sum of the two changes' squares. That covers the sampling of the Brillouin zone alone. The last column has each value with r²SCAN+rVV10+U's own gap, and so shows how much it hangs on the functional. Neither covers excitons, local fields or the lattice's motion.

|  | Finer mesh | Coarser mesh | Gap raised by its error bar | ± | With no shift |
| --- | --- | --- | --- | --- | --- |
| Mean electronic permittivity after the shift | 4.926 | 5.008 | 4.891 | 0.089 | 5.331 |
| Least principal permittivity | 4.654 | 4.675 | 4.622 | 0.038 | 5.009 |
| Greatest principal permittivity | 5.077 | 5.249 | 5.039 | 0.176 | 5.508 |
| Mean index at 589 nm | 2.3457 | 2.3633 | 2.3317 | 0.0225 | – |
| Birefringence at 589 nm without local fields | 0.1294 | 0.1628 | 0.1259 | 0.0336 | – |
| Energy at which absorption first reaches 1 per µm (eV) | 2.714 | 2.756 | 2.774 | 0.074 | 2.140 |
| Absorption 0.5 eV above the least direct gap (1/µm) | 3.22 | 2.32 | 3.29 | 0.90 | 2.48 |
| Absorption 1 eV above the least direct gap (1/µm) | 10.20 | 10.34 | 10.37 | 0.22 | 8.21 |
| Ideal solar efficiency of a 500 nm film (%) | 7.85 | 7.79 | 7.02 | 0.83 | 16.58 |
| Ideal solar efficiency of a 2 µm film (%) | 9.97 | 10.40 | 9.00 | 1.06 | 19.74 |
| Solar limit of a perfect absorber with the same gap (%) | 15.67 | 15.67 | 14.47 | 1.21 | 28.68 |
| Reflectance at 589 nm (%) | 16.17 | 16.42 | 15.97 | 0.32 | 19.42 |

The error bar of HSE06's gaps is the 0.0624 eV between its two meshes, and covers the mesh alone.

#### Limits

The shift rests on HSE06. Another hybrid can give another gap, which the error bars don't cover.

Local fields differ between the axes, so they can change the birefringence by far more than its error bar here. A self-consistent response to a field includes them, and this spectrum doesn't.

Transitions within an open shell (d–d or f–f), which are weak but can set a crystal's colour, aren't described by independent electrons. Nor are the multiplets and the pull of a hole left in such a shell, so an edge that starts on one is rough.



Further known sources of error: the limited number of empty bands.

## Thermoelectric transport in ZnFeNiI6 (S196)

The bands are VASP's, in r²SCAN, with a Hubbard U where the polymorph has one.

The values are those of state S196, which stands for the polymorph. The bands, and any rates of scattering, are those of the calculation of the carriers.

### From the bands alone

The Seebeck coefficient S is the mean entropy that a carrier takes with it, over its charge. It depends on how the time between collisions changes with energy, and not on its size, so with few carriers, all of one kind, the bands nearly settle it. Rigid bands are filled to each doping. Two simple models show how much it hangs on the scattering: one time for all carriers, and a rate in proportion to the density of states, as sound waves give. σ/τ is the conductivity for each second of that one time. A mean S is tr(σS)/tr σ, in which each direction counts by its conductivity, so off-diagonal terms can put it outside the three entries shown. The second model's rate can turn the sign of S, which is that model's doing and no prediction. Where heat excites about as many carriers as the doping gives, electrons and holes cancel in S, which then hangs on the gap and on the ratio of their times.

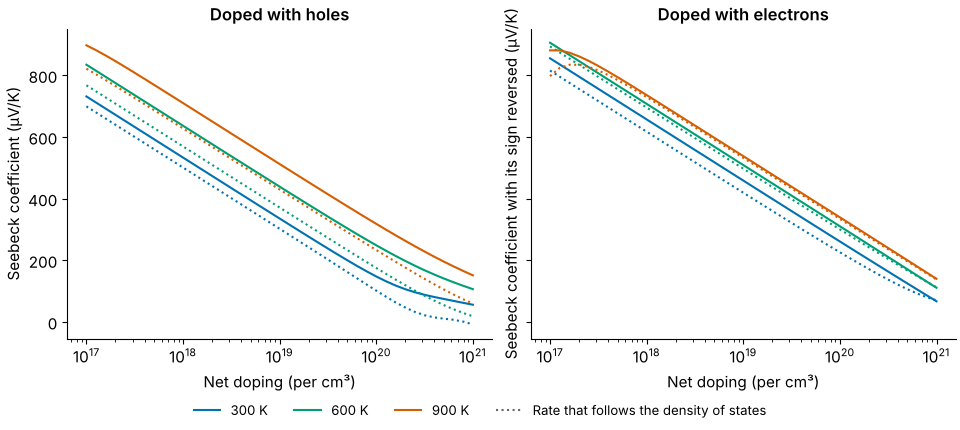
The Seebeck coefficient of ZnFeNiI6 (S196) from its bands alone, for grains side by side. Solid lines give every carrier the same time between collisions, and dotted ones a rate of scattering in proportion to the density of states.

With holes, BoltzTraP2's sums give the following, with S in μV/K:

| T (K) | Net doping per cm³ | Fermi level into the band (eV) | S xx | S yy | S zz | Mean S | Mean S in the second model | σ/τ (S/(m s)) |
| --- | --- | --- | --- | --- | --- | --- | --- | --- |
| 300 | 10¹⁷ | −0.168 | +729 | +766 | +874 | +732 | +700 | 2.67×10¹⁵ |
| 300 | 3×10¹⁷ | −0.139 | +634 | +671 | +783 | +637 | +605 | 8.01×10¹⁵ |
| 300 | 10¹⁸ | −0.108 | +530 | +568 | +682 | +533 | +501 | 2.67×10¹⁶ |
| 300 | 3×10¹⁸ | −0.080 | +436 | +473 | +590 | +439 | +406 | 7.99×10¹⁶ |
| 300 | 10¹⁹ | −0.047 | +332 | +370 | +495 | +336 | +302 | 2.65×10¹⁷ |
| 300 | 3×10¹⁹ | −0.015 | +239 | +278 | +420 | +243 | +207 | 7.79×10¹⁷ |
| 300 | 10²⁰ | +0.028 | +144 | +187 | +358 | +148 | +102 | 2.41×10¹⁸ |
| 300 | 3×10²⁰ | +0.085 | +83 | +142 | +293 | +90 | +24 | 5.90×10¹⁸ |
| 300 | 10²¹ | +0.173 | +42 | +103 | +184 | +56 | −8 | 1.40×10¹⁹ |
| 600 | 10¹⁷ | −0.391 | +823 | +907 | +1088 | +835 | +768 | 1.89×10¹⁵ |
| 600 | 3×10¹⁷ | −0.335 | +729 | +813 | +997 | +740 | +673 | 5.67×10¹⁵ |
| 600 | 10¹⁸ | −0.272 | +625 | +709 | +894 | +637 | +570 | 1.89×10¹⁶ |
| 600 | 3×10¹⁸ | −0.215 | +531 | +615 | +800 | +542 | +475 | 5.66×10¹⁶ |
| 600 | 10¹⁹ | −0.152 | +428 | +512 | +696 | +439 | +371 | 1.88×10¹⁷ |
| 600 | 3×10¹⁹ | −0.094 | +334 | +419 | +600 | +346 | +277 | 5.55×10¹⁷ |
| 600 | 10²⁰ | −0.026 | +236 | +321 | +492 | +249 | +175 | 1.76×10¹⁸ |
| 600 | 3×10²⁰ | +0.046 | +157 | +240 | +387 | +171 | +89 | 4.68×10¹⁸ |
| 600 | 10²¹ | +0.143 | +90 | +156 | +263 | +106 | +18 | 1.18×10¹⁹ |
| 900 | 10¹⁷ | −0.649 | +886 | +944 | +1107 | +898 | +822 | 1.36×10¹⁵ |
| 900 | 3×10¹⁷ | −0.565 | +797 | +875 | +1016 | +813 | +731 | 4.03×10¹⁵ |
| 900 | 10¹⁸ | −0.471 | +694 | +775 | +913 | +710 | +628 | 1.34×10¹⁶ |
| 900 | 3×10¹⁸ | −0.386 | +600 | +680 | +819 | +616 | +533 | 4.02×10¹⁶ |
| 900 | 10¹⁹ | −0.292 | +496 | +577 | +715 | +512 | +430 | 1.34×10¹⁷ |
| 900 | 3×10¹⁹ | −0.206 | +403 | +483 | +620 | +419 | +336 | 3.98×10¹⁷ |
| 900 | 10²⁰ | −0.109 | +302 | +381 | +514 | +318 | +234 | 1.29×10¹⁸ |
| 900 | 3×10²⁰ | −0.016 | +216 | +290 | +415 | +232 | +144 | 3.59×10¹⁸ |
| 900 | 10²¹ | +0.102 | +135 | +195 | +301 | +151 | +59 | 9.84×10¹⁸ |

With four different tenths of the k-points left out of the fit, the mean S at 300 K and 10¹⁹ holes per cm³ is +335.8, +335.6, +335.8 and +335.0.

With electrons, BoltzTraP2's sums give the following, with S in μV/K:

| T (K) | Net doping per cm³ | Fermi level into the band (eV) | S xx | S yy | S zz | Mean S | Mean S in the second model | σ/τ (S/(m s)) |
| --- | --- | --- | --- | --- | --- | --- | --- | --- |
| 300 | 10¹⁷ | −0.199 | −858 | −853 | −888 | −856 | −816 | 1.02×10¹⁵ |
| 300 | 3×10¹⁷ | −0.171 | −763 | −759 | −794 | −761 | −721 | 3.06×10¹⁵ |
| 300 | 10¹⁸ | −0.139 | −659 | −655 | −690 | −657 | −617 | 1.02×10¹⁶ |
| 300 | 3×10¹⁸ | −0.111 | −565 | −560 | −595 | −563 | −523 | 3.06×10¹⁶ |
| 300 | 10¹⁹ | −0.080 | −461 | −457 | −492 | −459 | −419 | 1.02×10¹⁷ |
| 300 | 3×10¹⁹ | −0.050 | −366 | −362 | −398 | −364 | −326 | 3.04×10¹⁷ |
| 300 | 10²⁰ | −0.017 | −262 | −260 | −298 | −261 | −226 | 9.98×10¹⁷ |
| 300 | 3×10²⁰ | +0.019 | −167 | −168 | −209 | −168 | −141 | 2.84×10¹⁸ |
| 300 | 10²¹ | +0.075 | −64 | −71 | −98 | −67 | −70 | 7.47×10¹⁸ |
| 600 | 10¹⁷ | −0.451 | −904 | −909 | −926 | −906 | −894 | 7.35×10¹⁴ |
| 600 | 3×10¹⁷ | −0.394 | −809 | −814 | −831 | −811 | −800 | 2.20×10¹⁵ |
| 600 | 10¹⁸ | −0.332 | −705 | −710 | −727 | −708 | −696 | 7.35×10¹⁵ |
| 600 | 3×10¹⁸ | −0.275 | −611 | −615 | −632 | −613 | −601 | 2.20×10¹⁶ |
| 600 | 10¹⁹ | −0.213 | −507 | −512 | −529 | −509 | −498 | 7.33×10¹⁶ |
| 600 | 3×10¹⁹ | −0.155 | −412 | −417 | −434 | −414 | −403 | 2.19×10¹⁷ |
| 600 | 10²⁰ | −0.091 | −308 | −313 | −329 | −311 | −300 | 7.18×10¹⁷ |
| 600 | 3×10²⁰ | −0.028 | −212 | −219 | −232 | −215 | −209 | 2.05×10¹⁸ |
| 600 | 10²¹ | +0.057 | −107 | −116 | −117 | −111 | −112 | 5.75×10¹⁸ |
| 900 | 10¹⁷ | −0.718 | −845 | −920 | −646 | −881 | −798 | 5.85×10¹⁴ |
| 900 | 3×10¹⁷ | −0.633 | −826 | −844 | −818 | −834 | −819 | 1.70×10¹⁵ |
| 900 | 10¹⁸ | −0.540 | −731 | −742 | −739 | −736 | −730 | 5.65×10¹⁵ |
| 900 | 3×10¹⁸ | −0.455 | −637 | −647 | −645 | −642 | −636 | 1.69×10¹⁶ |
| 900 | 10¹⁹ | −0.361 | −533 | −544 | −541 | −538 | −533 | 5.64×10¹⁶ |
| 900 | 3×10¹⁹ | −0.275 | −438 | −449 | −447 | −444 | −438 | 1.69×10¹⁷ |
| 900 | 10²⁰ | −0.180 | −334 | −345 | −342 | −340 | −334 | 5.54×10¹⁷ |
| 900 | 3×10²⁰ | −0.089 | −239 | −250 | −245 | −245 | −240 | 1.60×10¹⁸ |
| 900 | 10²¹ | +0.026 | −133 | −148 | −133 | −140 | −138 | 4.65×10¹⁸ |

With four different tenths of the k-points left out of the fit, the mean S at 300 K and 10¹⁹ electrons per cm³ is −458.4, −458.2, −458.4 and −457.5.

### Limits

The error bar on a Seebeck coefficient from the bands alone is its largest change when a tenth of the k-points is left out of the fit. That covers the sampling alone, and not the functional or the model. Along [0 1 0] and [0 −1 2] the holes' mass is over 3, so their motion that way would be by hopping, and band transport's values along it aren't to be believed. Along [0 −1 2] the electrons' mass is over 3, so their motion that way would be by hopping, and band transport's values along it aren't to be believed. U − J is 2.2 eV on Fe d, as fixed by matching HSE06's moment in this compound; 2.3 eV on Ni d, as fixed by matching HSE06's moment in this compound. The moments were started opposed, as in the lowest of the calculated orders that fit this cell, and the cell ended with 4.0 μB. That state is kept at every temperature. That parts the two spins' edges by 7 meV for holes and 210 meV for electrons. Once heat disorders the moments both spins would count alike, which can double a band's effective density of states and add up to (k/e) ln 2 to the size of its Seebeck coefficient. Any open shell's filling is the one in which the run settled, and wasn't compared with others. No power factor is given. Moments that heat has disordered would scatter the carriers and change their bands, which this calculation leaves out. The bands are taken as rigid, and as they are at 0 K. Whether the crystal can be doped so far, or survives these temperatures, isn't decided here.

Further known sources of error: the electrons' incomplete convergence.
